# Simulated properties of LuTa3SeBr22, polymorph S1

The nominal charges in LuTa3SeBr22 are Lu +3, Ta +5, Se +4 and Br -1. A structure search gave the polymorphs and their orderings their names. “The learned potential” is the interatomic potential of that search. Our DFT code, like VASP, is a plane-wave DFT code. These logs supplement a report on the compound, whose other calculations supply the inputs that aren't derived here.

S1, an ordered state, as relaxed in r²SCAN+rVV10 with no U, in fractional coordinates:
P1; a 6.598, b 7.231, c 18.299, α 100.4, β 99.9, γ 91.1
Lu 0.620 0.778 0.188
Ta 0.343 0.667 0.629
Ta 0.438 0.065 0.828
Ta 0.717 0.166 0.381
Se 0.063 0.563 0.078
Br 0.655 0.050 0.948
Br 0.850 0.818 0.329
Br 0.632 0.842 0.598
Br 0.564 0.721 0.771
Br 0.061 0.538 0.681
Br 0.998 0.289 0.328
Br 0.854 0.557 0.958
Br 0.925 0.922 0.131
Br 0.490 0.366 0.600
Br 0.932 0.161 0.502
Br 0.721 0.194 0.777
Br 0.371 0.754 0.046
Br 0.123 0.678 0.510
Br 0.494 0.127 0.239
Br 0.200 0.262 0.046
Br 0.425 0.987 0.409
Br 0.293 0.367 0.857
Br 0.300 0.603 0.226
Br 0.146 0.891 0.859
Br 0.218 0.011 0.687
Br 0.769 0.428 0.137
Br 0.570 0.467 0.411
Lu has 6 Br at 2.69–2.80 Å; Ta has 6 Br at 2.41–2.74 Å; Se has 6 Br at 2.38–2.84 Å.
By those neighbours, no two Lu share an anion; the Ta polyhedra share edges with one another and form isolated groups; no two Se share an anion. All the bonds between cations and anions together form isolated groups and chains.

A calculation below may use another cell or other axes, or relax the structure again.

## Charges and bonding of LuTa3SeBr22 in polymorph S1

It is one ordered structure, in space group P1.

Bader's analysis divides space at the surfaces across which the electron density has no gradient, so that each nucleus has a basin. The basins were found in the density of all electrons, rebuilt from the projector-augmented waves, with the weights of Yu and Trinkle in critic2. The smooth valence density was then added up in them, since a grid can't resolve the cusps at the nuclei.

The cell has 27 atoms, and these vectors in Å, which fix the axes x, y and z and all fractional coordinates: a₁ = (6.5976, -0.0025, 0.0002); a₂ = (-0.1326, 7.2303, 0.0022); a₃ = (-3.1502, -3.3814, 17.7063). The density is that of r²SCAN+rVV10 in VASP at 600 eV, on a 4×3×2 mesh of k-points, and is tabulated on a grid of 120×128×320 points.

```
       N       E                     dE             d eps       ncg     rms          rms(c)
DAV:   1    -0.519552896983E+03   -0.51955E+03   -0.60797E+00  5020   0.182E+01    0.636E+01
DAV:   2    -0.518909309483E+03    0.64359E+00   -0.13571E+00  5308   0.692E+00    0.363E+01
DAV:   3    -0.519081523271E+03   -0.17221E+00   -0.48083E-01  4960   0.335E+00    0.759E+00
DAV:   4    -0.518901416669E+03    0.18011E+00   -0.18746E-01  4424   0.171E+00    0.708E-01
DAV:   5    -0.518909509282E+03   -0.80926E-02   -0.58521E-02  5264   0.947E-01    0.101E+00
DAV:   6    -0.518910037245E+03   -0.52796E-03   -0.92792E-03  4648   0.230E-01    0.241E-01
DAV:   7    -0.518910067098E+03   -0.29853E-04   -0.55096E-04  5960   0.110E-01    0.596E-02
DAV:   8    -0.518910099132E+03   -0.32034E-04   -0.89510E-05  4984   0.384E-02    0.541E-02
DAV:   9    -0.518910097038E+03    0.20938E-05   -0.10577E-05  2512   0.113E-02
   1 F= -.51891010E+03 E0= -.51891010E+03  d E =-.838805E-41
```

This is critic2's table, with the atoms in order of atomic number. Volumes are in bohr³, each of 0.14818 Å³. The last column has the valence electrons in each basin, and the columns cp, ncp and mult, which label the sites, aren't used. Nor are Pop and Lap, the sums of the whole density and its Laplacian, which the cusps spoil.

```
* Integrated atomic properties
# Integrable properties 1 to 4
# Id   cp   ncp   Name  Z   mult     Volume            Pop             Lap          electrons
  1    1    1      Se   34  --   1.08781319E+02  3.31220243E+01 -7.89550073E-02  5.12813867E+00
  2    2    2      Br   35  --   2.39143294E+02  3.40596118E+01  6.63990386E-01  7.40286089E+00
  3    3    3      Br   35  --   2.34706500E+02  3.53321518E+01 -1.33861846E+00  7.60491932E+00
  4    4    4      Br   35  --   2.42088740E+02  3.52012290E+01  1.64294451E-01  7.45189762E+00
  5    5    5      Br   35  --   2.22349436E+02  3.43352932E+01 -3.75095729E-01  7.53358344E+00
  6    6    6      Br   35  --   2.44551029E+02  3.58220593E+01  4.14892759E-01  7.45586067E+00
  7    7    7      Br   35  --   2.46277749E+02  4.11570258E+01  7.70755386E-01  7.45394748E+00
  8    8    8      Br   35  --   2.40415855E+02  3.38056361E+01 -4.04554913E-02  7.17923690E+00
  9    9    9      Br   35  --   2.39852214E+02  6.34191564E+01  3.94498416E+00  7.53298116E+00
  10   10   10     Br   35  --   2.39453929E+02  3.62875290E+01 -6.63371692E-01  7.39127827E+00
  11   11   11     Br   35  --   2.42601010E+02  3.49348155E+01 -1.24246626E+00  7.40677016E+00
  12   12   12     Br   35  --   2.44342263E+02  3.41637817E+01  4.77916646E-01  7.45594295E+00
  13   13   13     Br   35  --   2.33759763E+02  3.40510033E+01  5.53335651E-01  7.40812834E+00
  14   14   14     Br   35  --   2.41730868E+02  3.56044487E+01 -7.44756297E-02  7.40180514E+00
  15   15   15     Br   35  --   2.32745802E+02  3.48167681E+01 -2.47468871E-02  7.59782912E+00
  16   16   16     Br   35  --   2.38024987E+02  3.40021079E+01  1.46538958E-01  7.17704148E+00
  17   17   17     Br   35  --   2.44598685E+02  3.56352668E+01  3.93336990E-01  7.45501890E+00
  18   18   18     Br   35  --   2.39596371E+02  3.52912422E+01  1.25772150E-01  7.39233608E+00
  19   19   19     Br   35  --   2.41159315E+02  4.16105470E+01  2.01031513E-01  7.52932440E+00
  20   20   20     Br   35  --   2.42174559E+02  3.49746489E+01 -1.00214481E+00  7.45587387E+00
  21   21   21     Br   35  --   2.20910804E+02  3.43414047E+01 -7.10011563E-02  7.53037303E+00
  22   22   22     Br   35  --   2.32141209E+02  3.44253771E+01 -3.92014363E+00  7.39478526E+00
  23   23   23     Br   35  --   2.39284672E+02  3.40721276E+01  1.37024606E+00  7.39457524E+00
  24   24   24     Lu   71  --   9.53432091E+01  6.60117501E+01 -4.68749782E-02  2.29761046E+01
  25   25   25     Ta   73  --   8.46757337E+01  6.93801570E+01  3.04282613E-03  1.07637373E+01
  26   26   26     Ta   73  --   8.46059085E+01  6.87245689E+01  1.38012245E-02  1.07636280E+01
  27   27   27     Ta   73  --   8.48710754E+01  7.88684600E+01 -3.65589436E-01  1.07620218E+01
------------------------------------------------------------------------------------------------
  Sum                            5.70018630E+03  1.12345019E+03  5.94524430E-12  2.24000000E+02
```

critic2 took 19.5 s, reading the grids included, with 16 threads (AMD EPYC).

The basins hold 224.000 of the cell's 224 valence electrons, and fill 844.68 of its 844.68 Å³. An atom's charge is the valence count that the calculation gives it, less the electrons N in its basin. Its radius is that of a sphere of the basin's volume.

| Site | Atoms | Fractional position | Valence | N | Charge (e) | Volume (Å³) | Radius (Å) |
| --- | --- | --- | --- | --- | --- | --- | --- |
| Lu | 1 | 0.620 0.778 0.188 | 25 | 22.976 | +2.024 | 14.13 | 1.50 |
| Ta1 | 1 | 0.343 0.667 0.629 | 13 | 10.764 | +2.236 | 12.55 | 1.44 |
| Ta2 | 1 | 0.438 0.065 0.828 | 13 | 10.764 | +2.236 | 12.54 | 1.44 |
| Ta3 | 1 | 0.717 0.166 0.381 | 13 | 10.762 | +2.238 | 12.58 | 1.44 |
| Se | 1 | 0.063 0.563 0.078 | 6 | 5.128 | +0.872 | 16.12 | 1.57 |
| Br1 | 1 | 0.655 0.050 0.948 | 7 | 7.403 | -0.403 | 35.44 | 2.04 |
| Br2 | 1 | 0.850 0.818 0.329 | 7 | 7.605 | -0.605 | 34.78 | 2.02 |
| Br3 | 1 | 0.632 0.842 0.598 | 7 | 7.452 | -0.452 | 35.87 | 2.05 |
| Br4 | 1 | 0.564 0.721 0.771 | 7 | 7.534 | -0.534 | 32.95 | 1.99 |
| Br5 | 1 | 0.061 0.538 0.681 | 7 | 7.456 | -0.456 | 36.24 | 2.05 |
| Br6 | 1 | 0.998 0.289 0.328 | 7 | 7.454 | -0.454 | 36.49 | 2.06 |
| Br7 | 1 | 0.854 0.557 0.958 | 7 | 7.179 | -0.179 | 35.63 | 2.04 |
| Br8 | 1 | 0.925 0.922 0.131 | 7 | 7.533 | -0.533 | 35.54 | 2.04 |
| Br9 | 1 | 0.490 0.366 0.600 | 7 | 7.391 | -0.391 | 35.48 | 2.04 |
| Br10 | 1 | 0.932 0.161 0.502 | 7 | 7.407 | -0.407 | 35.95 | 2.05 |
| Br11 | 1 | 0.721 0.194 0.777 | 7 | 7.456 | -0.456 | 36.21 | 2.05 |
| Br12 | 1 | 0.371 0.754 0.046 | 7 | 7.408 | -0.408 | 34.64 | 2.02 |
| Br13 | 1 | 0.123 0.678 0.510 | 7 | 7.402 | -0.402 | 35.82 | 2.04 |
| Br14 | 1 | 0.494 0.127 0.239 | 7 | 7.598 | -0.598 | 34.49 | 2.02 |
| Br15 | 1 | 0.200 0.262 0.046 | 7 | 7.177 | -0.177 | 35.27 | 2.03 |
| Br16 | 1 | 0.425 0.987 0.409 | 7 | 7.455 | -0.455 | 36.25 | 2.05 |
| Br17 | 1 | 0.293 0.367 0.857 | 7 | 7.392 | -0.392 | 35.50 | 2.04 |
| Br18 | 1 | 0.300 0.603 0.226 | 7 | 7.529 | -0.529 | 35.74 | 2.04 |
| Br19 | 1 | 0.146 0.891 0.859 | 7 | 7.456 | -0.456 | 35.89 | 2.05 |
| Br20 | 1 | 0.218 0.011 0.687 | 7 | 7.530 | -0.530 | 32.74 | 1.98 |
| Br21 | 1 | 0.769 0.428 0.137 | 7 | 7.395 | -0.395 | 34.40 | 2.02 |
| Br22 | 1 | 0.570 0.467 0.411 | 7 | 7.395 | -0.395 | 35.46 | 2.04 |

For an error bar the charges were found again in r²SCAN with lighter settings: 500 eV, a 2×2×1 mesh, a grid of 96×100×256 points and no rVV10.

```
* Integrated atomic properties
# Integrable properties 1 to 4
# Id   cp   ncp   Name  Z   mult     Volume            Pop             Lap          electrons
  1    1    1      Se   34  --   1.08857674E+02  3.54626527E+01  4.74281470E-01  5.12928234E+00
  2    2    2      Br   35  --   2.39119260E+02  3.52379774E+01 -1.58995129E+00  7.40161908E+00
  3    3    3      Br   35  --   2.34598116E+02  3.44153830E+01  2.94724960E-01  7.60453385E+00
  4    4    4      Br   35  --   2.42088127E+02  3.46991019E+01  7.14197871E-01  7.45181456E+00
  5    5    5      Br   35  --   2.22254453E+02  3.64852020E+01 -1.31422914E+00  7.53322635E+00
  6    6    6      Br   35  --   2.44545810E+02  3.41974738E+01 -4.13129617E-01  7.45532390E+00
  7    7    7      Br   35  --   2.46254984E+02  4.54364208E+01 -2.44361779E+00  7.45354411E+00
  8    8    8      Br   35  --   2.40470667E+02  3.54536862E+01 -7.49468851E-01  7.17923455E+00
  9    9    9      Br   35  --   2.39724967E+02  3.42267835E+01 -9.22019764E-01  7.53126829E+00
  10   10   10     Br   35  --   2.39286628E+02  3.41265917E+01 -3.20134498E-01  7.38973589E+00
  11   11   11     Br   35  --   2.42573927E+02  3.38555515E+01  9.61737611E-01  7.40503277E+00
  12   12   12     Br   35  --   2.44347516E+02  3.40670433E+01  3.41018280E-01  7.45558846E+00
  13   13   13     Br   35  --   2.33781380E+02  3.38833331E+01  5.45813701E-01  7.40794298E+00
  14   14   14     Br   35  --   2.41732962E+02  3.40006098E+01  2.56994287E-01  7.40044825E+00
  15   15   15     Br   35  --   2.32652988E+02  3.41522178E+01  1.62521124E-01  7.59708788E+00
  16   16   16     Br   35  --   2.37958584E+02  3.38437426E+01  9.43809063E-02  7.17658527E+00
  17   17   17     Br   35  --   2.44571173E+02  3.45568247E+01  8.09321673E-02  7.45488550E+00
  18   18   18     Br   35  --   2.39422097E+02  3.39215541E+01  1.68759133E+00  7.39086345E+00
  19   19   19     Br   35  --   2.41192515E+02  3.46541751E+01 -2.11509755E-01  7.52854953E+00
  20   20   20     Br   35  --   2.42177640E+02  4.34075435E+01 -1.47874153E+00  7.45582425E+00
  21   21   21     Br   35  --   2.20824620E+02  3.86812807E+01  1.50182799E+00  7.52999760E+00
  22   22   22     Br   35  --   2.32066158E+02  3.82057679E+01  1.47934753E+00  7.39438295E+00
  23   23   23     Br   35  --   2.39110677E+02  3.40528721E+01  7.19692099E-03  7.39311341E+00
  24   24   24     Lu   71  --   9.55789701E+01  6.59822994E+01 -1.01146968E-01  2.29786970E+01
  25   25   25     Ta   73  --   8.49602536E+01  7.42121599E+01  5.05707876E-01  1.07679107E+01
  26   26   26     Ta   73  --   8.48852720E+01  6.95538998E+01  2.05505993E-01  1.07676259E+01
  27   27   27     Ta   73  --   8.51488810E+01  6.58270390E+01  2.30169183E-01  1.07658784E+01
------------------------------------------------------------------------------------------------
  Sum                            5.70018630E+03  1.09659919E+03 -9.14252007E-12  2.23999997E+02
```

critic2 took 8.3 s, reading the grids included, with 16 threads (AMD EPYC).

Then they were found with those settings in the hybrid HSE06.

```
       N       E                     dE             d eps       ncg     rms          rms(c)
DAV:   1    -0.133543411541E+03   -0.13354E+03   -0.55580E+00  1480   0.311E+01    0.227E+02
DAV:   2    -0.133616624424E+03   -0.73213E-01   -0.91350E-01  1192   0.307E+00    0.189E+02
DAV:   3    -0.133600826060E+03    0.15798E-01   -0.70609E-02  1492   0.106E+00    0.161E+02
DAV:   4    -0.133598174041E+03    0.26520E-02   -0.19260E-02  1324   0.478E-01    0.128E+02
DAV:   5    -0.133596890085E+03    0.12840E-02   -0.49297E-03  1164   0.240E-01    0.101E+02
DAV:   6    -0.133596915249E+03   -0.25164E-04   -0.27706E-03   864   0.161E-01    0.809E+01
DAV:   7    -0.133597449426E+03   -0.53418E-03   -0.14444E-03   616   0.119E-01    0.656E+01
DAV:   8    -0.133597943554E+03   -0.49413E-03   -0.75596E-04   592   0.973E-02    0.533E+01
DAV:   9    -0.133598325388E+03   -0.38183E-03   -0.44774E-04   568   0.898E-02    0.426E+01
DAV:  10    -0.133598602458E+03   -0.27707E-03   -0.33868E-04   560   0.820E-02    0.333E+01
DAV:  11    -0.133598807892E+03   -0.20543E-03   -0.40417E-04   576   0.783E-02    0.271E+01
DAV:  12    -0.133598953026E+03   -0.14513E-03   -0.22809E-04   560   0.660E-02    0.217E+01
DAV:  13    -0.133599060407E+03   -0.10738E-03   -0.23156E-04   568   0.614E-02    0.177E+01
DAV:  14    -0.133599140365E+03   -0.79958E-04   -0.19779E-04   564   0.520E-02
   1 F= -.13359914E+03 E0= -.13359914E+03  d E =-.427087E-11
```

```
* Integrated atomic properties
# Integrable properties 1 to 4
# Id   cp   ncp   Name  Z   mult     Volume            Pop             Lap          electrons
  1    1    1      Se   34  --   1.08085377E+02  3.54152420E+01  4.90214209E-01  5.08195958E+00
  2    2    2      Br   35  --   2.39180582E+02  3.52464065E+01 -1.67607391E+00  7.41038642E+00
  3    3    3      Br   35  --   2.34512513E+02  3.44201798E+01  2.68470984E-01  7.60900213E+00
  4    4    4      Br   35  --   2.42136486E+02  3.47077093E+01  7.55006298E-01  7.46026789E+00
  5    5    5      Br   35  --   2.22007155E+02  3.64886778E+01 -1.33549203E+00  7.53666951E+00
  6    6    6      Br   35  --   2.44656120E+02  3.42070783E+01 -3.71731150E-01  7.46486337E+00
  7    7    7      Br   35  --   2.46314743E+02  4.54449070E+01 -2.17191446E+00  7.46154415E+00
  8    8    8      Br   35  --   2.40169028E+02  3.54525307E+01 -6.57239219E-01  7.17878441E+00
  9    9    9      Br   35  --   2.40357390E+02  3.42483412E+01 -9.24290696E-01  7.55280455E+00
  10   10   10     Br   35  --   2.39262391E+02  3.41336659E+01 -3.20823745E-01  7.39668766E+00
  11   11   11     Br   35  --   2.42626046E+02  3.38644003E+01  6.51377227E-01  7.41359724E+00
  12   12   12     Br   35  --   2.44453542E+02  3.40762461E+01  3.80181702E-01  7.46506634E+00
  13   13   13     Br   35  --   2.34070783E+02  3.38952937E+01  5.01048817E-01  7.42021731E+00
  14   14   14     Br   35  --   2.41684075E+02  3.40073875E+01  2.00445344E-01  7.40700017E+00
  15   15   15     Br   35  --   2.32599087E+02  3.41577643E+01  1.20236518E-01  7.60241310E+00
  16   16   16     Br   35  --   2.37633019E+02  3.38416513E+01  2.99892351E-02  7.17512094E+00
  17   17   17     Br   35  --   2.44607380E+02  3.45657353E+01  1.26256189E-01  7.46329571E+00
  18   18   18     Br   35  --   2.39490211E+02  3.39295860E+01  1.64294109E+00  7.39925652E+00
  19   19   19     Br   35  --   2.41775378E+02  3.46750216E+01 -2.61246594E-01  7.54918986E+00
  20   20   20     Br   35  --   2.42276723E+02  4.34164620E+01 -1.13539057E+00  7.46508338E+00
  21   21   21     Br   35  --   2.20511083E+02  3.86840842E+01  1.19597026E+00  7.53262422E+00
  22   22   22     Br   35  --   2.32162248E+02  3.82141687E+01  1.49785606E+00  7.40299069E+00
  23   23   23     Br   35  --   2.39081501E+02  3.40605706E+01  4.05824576E-02  7.40033528E+00
  24   24   24     Lu   71  --   9.50807592E+01  6.59605852E+01 -7.03403970E-02  2.29565237E+01
  25   25   25     Ta   73  --   8.51144543E+01  7.41766140E+01  5.30958300E-01  1.07323374E+01
  26   26   26     Ta   73  --   8.50284513E+01  6.95177699E+01  2.41143541E-01  1.07314769E+01
  27   27   27     Ta   73  --   8.53097722E+01  6.57919082E+01  2.51864524E-01  1.07304987E+01
------------------------------------------------------------------------------------------------
  Sum                            5.70018630E+03  1.09659999E+03  9.62141478E-12  2.23999997E+02
```

The error bar is the root of the sum of the squares of the two changes in each element's mean. It covers the settings and the choice between these two functionals, and not the choice of how to divide space.

| Element | First run (e) | Lighter settings (e) | HSE06 (e) | ± |
| --- | --- | --- | --- | --- |
| Lu | +2.024 | +2.021 | +2.044 | 0.022 |
| Ta | +2.237 | +2.233 | +2.269 | 0.036 |
| Se | +0.872 | +0.871 | +0.918 | 0.047 |
| Br | -0.437 | -0.436 | -0.444 | 0.008 |

Hirshfeld's rule divides space otherwise. It shares the density at each point among the atoms in proportion to their free, neutral densities, and usually gives smaller charges. Here it was applied to the smooth valence density of the first run.

```
* Integrated atomic properties
# Integrable properties 1 to 4
# Id   cp   ncp   Name  Z   mult     Volume            Pop             Lap          electrons
  1    1    1      Se   34  --   1.40981901E+02  3.36329054E+01  9.05893493E-01  5.64629418E+00
  2    2    2      Br   35  --   2.21324942E+02  3.37170736E+01 -4.73844109E-01  7.06735276E+00
  3    3    3      Br   35  --   2.03945857E+02  3.48319713E+01 -8.22962496E-01  7.12118452E+00
  4    4    4      Br   35  --   2.21633084E+02  3.48557152E+01 -4.99401109E-01  7.11292936E+00
  5    5    5      Br   35  --   2.00392025E+02  3.38768209E+01 -7.38987746E-01  7.08362329E+00
  6    6    6      Br   35  --   2.23928621E+02  3.54750618E+01 -5.06732732E-01  7.11536838E+00
  7    7    7      Br   35  --   2.24491470E+02  4.08029576E+01 -5.36488993E-01  7.10661812E+00
  8    8    8      Br   35  --   2.30459594E+02  3.36758630E+01 -2.46799023E-01  7.04776354E+00
  9    9    9      Br   35  --   2.11083631E+02  6.30441982E+01 -7.28077697E-01  7.17121329E+00
  10   10   10     Br   35  --   2.20477980E+02  3.59372442E+01 -4.93941639E-01  7.04815275E+00
  11   11   11     Br   35  --   2.22899798E+02  3.45834872E+01 -4.95056298E-01  7.06252343E+00
  12   12   12     Br   35  --   2.23876375E+02  3.38173872E+01 -5.01012570E-01  7.11603702E+00
  13   13   13     Br   35  --   2.09824471E+02  3.37217866E+01 -5.88212168E-01  7.08852337E+00
  14   14   14     Br   35  --   2.21977223E+02  3.52527644E+01 -5.02231386E-01  7.05720109E+00
  15   15   15     Br   35  --   2.03038382E+02  3.43189440E+01 -8.18206315E-01  7.11651077E+00
  16   16   16     Br   35  --   2.27862264E+02  3.38719935E+01 -2.46300346E-01  7.04523518E+00
  17   17   17     Br   35  --   2.23006762E+02  3.52826518E+01 -5.14148736E-01  7.10912242E+00
  18   18   18     Br   35  --   2.21918592E+02  3.49476851E+01 -4.71085500E-01  7.05587658E+00
  19   19   19     Br   35  --   2.11974235E+02  4.12325221E+01 -6.73653923E-01  7.16454313E+00
  20   20   20     Br   35  --   2.22425481E+02  3.46311126E+01 -4.94188515E-01  7.11884797E+00
  21   21   21     Br   35  --   1.99384054E+02  3.38823776E+01 -7.37153399E-01  7.07992455E+00
  22   22   22     Br   35  --   2.08428663E+02  3.40956692E+01 -5.88247361E-01  7.07479349E+00
  23   23   23     Br   35  --   2.20027055E+02  3.37202358E+01 -4.87923248E-01  7.04987894E+00
  24   24   24     Lu   71  --   2.25954701E+02  6.77150260E+01  3.09862789E+00  2.46036987E+01
  25   25   25     Ta   73  --   1.86248381E+02  7.12325282E+01  2.74027549E+00  1.25802836E+01
  26   26   26     Ta   73  --   1.86084832E+02  7.05795727E+01  2.73272641E+00  1.25827727E+01
  27   27   27     Ta   73  --   1.86535924E+02  8.07146369E+01  2.68713202E+00  1.25737271E+01
------------------------------------------------------------------------------------------------
  Sum                            5.70018630E+03  1.12345019E+03  5.33789457E-10  2.24000000E+02
```

critic2 took 23.2 s, reading the grids included, with 16 threads (AMD EPYC).

| Element | Valence | Mean N | Hirshfeld charge (e) | Bader charge (e) |
| --- | --- | --- | --- | --- |
| Lu | 25 | 24.604 | +0.396 | +2.024 |
| Ta | 13 | 12.579 | +0.421 | +2.237 |
| Se | 6 | 5.646 | +0.354 | +0.872 |
| Br | 7 | 7.092 | -0.092 | -0.437 |

The nominal charges are oxidation states that were assumed with the composition, and not calculated, so they need not be this structure's. Against them the mean Bader charges are Lu +2.02 for +3 (67%), Ta +2.24 for +5 (45%), Se +0.87 for +4 (22%) and Br -0.44 for -1 (44%).

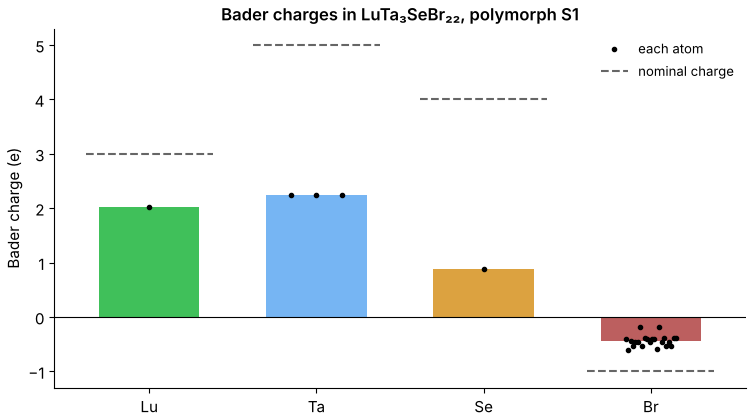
The Bader charge of each atom (dots) and each element's mean (bars), with the assumed nominal charges (dashed).

Neighbours are pairs with no third atom in the sphere that they span, and within 1.2 times either atom's nearest distance, with each distance scaled by the two covalent radii. A contact with under a fifth of the density of the densest one between the same elements is left out, as is one whose line dips twice. Along each pair's straight line the density of all electrons was interpolated, and its least value found. That lies close to the bond critical point of an unbent bond. It is low where closed shells touch, and higher where electrons are shared. Its place divides the distance into two radii.

| Pair | Distance (Å) | In the cell | Least density (e/Å³) | First radius (Å) | Second radius (Å) |
| --- | --- | --- | --- | --- | --- |
| Ta1–Br9 | 2.409 | 1 | 0.679 | 1.16 | 1.25 |
| Ta2–Br17 | 2.409 | 1 | 0.679 | 1.16 | 1.25 |
| Ta3–Br22 | 2.412 | 1 | 0.676 | 1.16 | 1.25 |
| Ta1–Br13 | 2.418 | 1 | 0.667 | 1.16 | 1.26 |
| Ta2–Br1 | 2.419 | 1 | 0.667 | 1.16 | 1.26 |
| Ta3–Br10 | 2.421 | 1 | 0.663 | 1.16 | 1.26 |
| Ta3–Br6 | 2.468 | 1 | 0.607 | 1.18 | 1.28 |
| Ta1–Br3 | 2.471 | 1 | 0.602 | 1.19 | 1.28 |
| Ta3–Br16 | 2.471 | 1 | 0.603 | 1.19 | 1.28 |
| Ta2–Br19 | 2.472 | 1 | 0.600 | 1.19 | 1.29 |
| Ta1–Br5 | 2.475 | 1 | 0.596 | 1.19 | 1.29 |
| Ta2–Br11 | 2.476 | 1 | 0.595 | 1.19 | 1.29 |
| Ta2–Br20 | 2.701 | 1 | 0.382 | 1.27 | 1.43 |
| Ta1–Br4 | 2.709 | 1 | 0.375 | 1.27 | 1.44 |
| Ta1–Br20 | 2.724 | 1 | 0.364 | 1.28 | 1.44 |
| Ta2–Br4 | 2.724 | 1 | 0.365 | 1.28 | 1.44 |
| Ta3–Br14 | 2.726 | 1 | 0.362 | 1.28 | 1.44 |
| Ta3–Br2 | 2.743 | 1 | 0.350 | 1.29 | 1.45 |
| Se–Br15 | 2.382 | 1 | 0.660 | 1.17 | 1.21 |
| Se–Br7 | 2.384 | 1 | 0.657 | 1.17 | 1.22 |
| Se–Br21 | 2.624 | 1 | 0.425 | 1.26 | 1.36 |
| Se–Br12 | 2.643 | 1 | 0.410 | 1.27 | 1.37 |
| Se–Br8 | 2.830 | 1 | 0.283 | 1.36 | 1.47 |
| Se–Br18 | 2.839 | 1 | 0.279 | 1.36 | 1.48 |
| Lu–Br18 | 2.692 | 1 | 0.347 | 1.27 | 1.43 |
| Lu–Br8 | 2.692 | 1 | 0.348 | 1.27 | 1.43 |
| Lu–Br2 | 2.720 | 1 | 0.324 | 1.25 | 1.47 |
| Lu–Br14 | 2.724 | 1 | 0.323 | 1.25 | 1.47 |
| Lu–Br21 | 2.793 | 1 | 0.279 | 1.28 | 1.51 |
| Lu–Br12 | 2.798 | 1 | 0.277 | 1.29 | 1.51 |

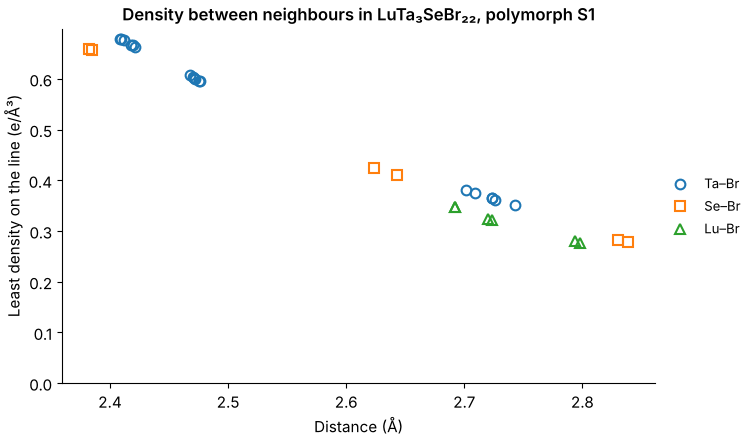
The least electron density on the straight line between each pair of neighbours, against their distance.

This is the density in e/Å³ along the densest contact of each pair of elements, against the share of the way from the first atom to the second.

| Share | Ta–Br, 2.41 Å | Se–Br, 2.38 Å | Lu–Br, 2.69 Å |
| --- | --- | --- | --- |
| 0.15 | 41.8 | 27.1 | 26.7 |
| 0.20 | 12.8 | 7.11 | 8.73 |
| 0.25 | 5.83 | 2.45 | 3.89 |
| 0.30 | 2.85 | 1.32 | 1.78 |
| 0.35 | 1.48 | 0.95 | 0.844 |
| 0.40 | 0.902 | 0.77 | 0.47 |
| 0.45 | 0.705 | 0.68 | 0.352 |
| 0.50 | 0.687 | 0.662 | 0.366 |
| 0.55 | 0.777 | 0.716 | 0.457 |
| 0.60 | 0.949 | 0.844 | 0.62 |
| 0.65 | 1.2 | 1.05 | 0.867 |
| 0.70 | 1.56 | 1.41 | 1.21 |
| 0.75 | 2.41 | 2.35 | 1.78 |
| 0.80 | 6.14 | 6.43 | 3.68 |
| 0.85 | 24.7 | 25.9 | 14.8 |

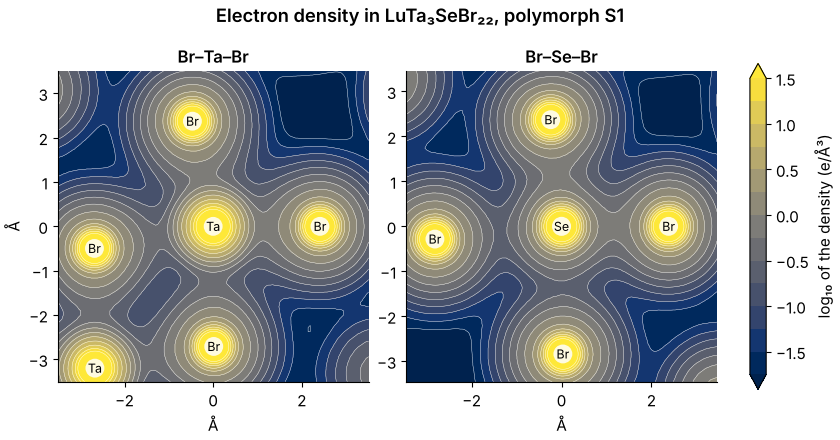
The density of all electrons in planes through Br–Ta–Br and Br–Se–Br, with contours a quarter of a decade apart. Atoms within 0.35 Å of a plane are labelled.

The electron localisation function, ELF, is near 1 where electrons pair, 0.5 in a uniform gas, and near 0 between closed shells. It was found from the smooth valence orbitals on a grid of 40×48×112 points, so it is only qualitative near a nucleus, and means nothing inside the cores. These are its values along the same lines.

| Share | Ta–Br | Se–Br | Lu–Br |
| --- | --- | --- | --- |
| 0.25 | 0.81 | 0.82 | 0.65 |
| 0.30 | 0.69 | 0.83 | 0.54 |
| 0.35 | 0.46 | 0.82 | 0.35 |
| 0.40 | 0.30 | 0.77 | 0.19 |
| 0.45 | 0.34 | 0.72 | 0.17 |
| 0.50 | 0.52 | 0.70 | 0.36 |
| 0.55 | 0.71 | 0.71 | 0.66 |
| 0.60 | 0.81 | 0.73 | 0.82 |
| 0.65 | 0.83 | 0.74 | 0.87 |
| 0.70 | 0.82 | 0.73 | 0.87 |
| 0.75 | 0.78 | 0.68 | 0.85 |

| Pair | Mean ELF where the density is least |
| --- | --- |
| Ta–Br | 0.40 |
| Se–Br | 0.54 |
| Lu–Br | 0.19 |

Its maxima above 0.6 that lie over 0.45 Å from every nucleus mark bonding pairs, lone pairs, or the closed outer shell of an anion or a cation. One this close to a heavy atom can lie inside its core. In a void with almost no density the function is unreliable. Those over 0.5 Å beyond the nearest atom's covalent radius aren't listed. This is the highest beside each site.

| Nearest site | ELF | Fractional position | Distance (Å) | Next nearest | Its distance (Å) |
| --- | --- | --- | --- | --- | --- |
| Br15 | 0.92 | 0.250 0.250 0.089 | 0.83 | Se | 2.62 |
| Br7 | 0.92 | 0.850 0.438 0.938 | 0.87 | Se | 2.70 |
| Br20 | 0.92 | 0.100 0.000 0.696 | 0.83 | Ta2 | 2.95 |
| Br4 | 0.92 | 0.525 0.646 0.795 | 0.82 | Br17 | 3.01 |
| Br21 | 0.92 | 0.700 0.354 0.098 | 0.85 | Se | 2.92 |
| Br12 | 0.92 | 0.400 0.688 0.009 | 0.81 | Se | 2.94 |
| Se | 0.92 | 0.075 0.625 0.107 | 0.62 | Br8 | 2.38 |
| Br14 | 0.91 | 0.375 0.125 0.241 | 0.79 | Ta3 | 3.07 |
| Br2 | 0.91 | 0.975 0.833 0.330 | 0.82 | Ta3 | 3.07 |
| Br13 | 0.91 | 0.000 0.646 0.509 | 0.84 | Ta1 | 2.85 |
| Br1 | 0.91 | 0.775 0.083 0.955 | 0.80 | Ta2 | 2.91 |
| Br8 | 0.91 | 0.025 0.979 0.161 | 0.83 | Se | 3.15 |
| Br18 | 0.91 | 0.225 0.667 0.250 | 0.82 | Se | 3.09 |
| Br17 | 0.91 | 0.175 0.375 0.866 | 0.82 | Ta2 | 2.92 |
| Br9 | 0.91 | 0.425 0.271 0.607 | 0.84 | Ta1 | 2.89 |
| Br10 | 0.91 | 0.050 0.208 0.509 | 0.82 | Ta3 | 2.89 |
| Br22 | 0.91 | 0.450 0.458 0.420 | 0.84 | Ta3 | 2.84 |
| Br6 | 0.91 | 0.025 0.250 0.286 | 0.82 | Ta3 | 3.02 |
| Br16 | 0.90 | 0.400 0.875 0.393 | 0.81 | Ta3 | 3.00 |
| Br11 | 0.90 | 0.800 0.125 0.759 | 0.80 | Ta2 | 2.96 |
| Br5 | 0.90 | 0.975 0.604 0.696 | 0.80 | Ta1 | 2.97 |
| Br19 | 0.90 | 0.050 0.854 0.821 | 0.85 | Ta2 | 2.92 |
| Br3 | 0.90 | 0.725 0.896 0.634 | 0.85 | Ta1 | 2.97 |
| Ta3 | 0.86 | 0.750 0.104 0.375 | 0.50 | Br2 | 2.25 |
| Ta2 | 0.86 | 0.400 0.062 0.804 | 0.48 | Br20 | 2.23 |
| Ta1 | 0.86 | 0.400 0.667 0.652 | 0.51 | Br4 | 2.22 |
| Lu | 0.70 | 0.575 0.792 0.161 | 0.56 | Br12 | 2.26 |

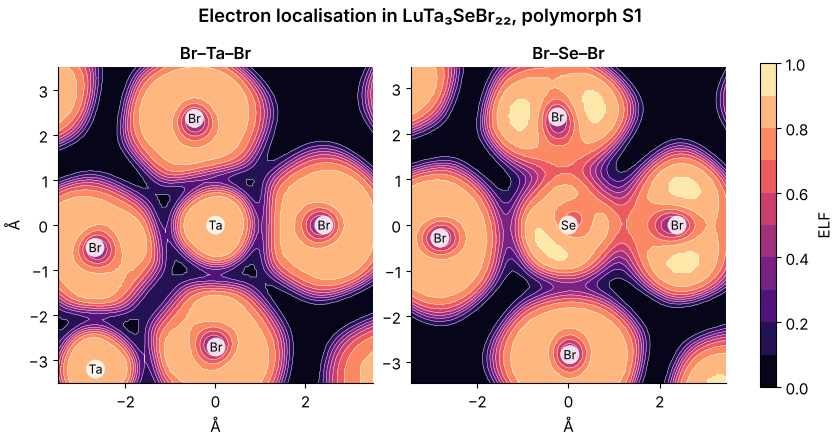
The electron localisation function of the valence electrons in planes through Br–Ta–Br and Br–Se–Br. Atoms within 0.35 Å of a plane are labelled, and values inside their cores mean nothing. Any specks or ragged edges where the density is low are numerical noise.

VASP averages an electron's electrostatic energy in the smooth density over a small sphere round each nucleus. Between atoms of one element, a lower energy tends to bind the core electrons more tightly. It isn't a core level, which also feels exchange and correlation, and the true shape of the atom's own shells inside its sphere. So calculated core levels can split by more or less. These are VASP's values in eV, with the atoms in order of atomic number.

```
 average (electrostatic) potential at core
       1 -64.6791       2 -69.2468       3 -68.9561       4 -68.7651       5 -69.2046
       6 -68.7663       7 -68.7523       8 -69.4074       9 -68.6767      10 -69.2654
      11 -69.1923      12 -68.7742      13 -69.3634      14 -69.2301      15 -68.9906
      16 -69.3970      17 -68.7481      18 -69.2780      19 -68.6730      20 -68.7733
      21 -69.2020      22 -69.3843      23 -69.2185      24 -42.1462      25-101.2203
      26-101.2248      27-101.2168
```

| Site | Energy at the core (eV) | Below the element's mean (eV) | Madelung potential of the Bader charges (V) | Of the nominal charges (V) |
| --- | --- | --- | --- | --- |
| Lu | -42.146 | 0.00 | -12.30 | -17.66 |
| Ta1 | -101.220 | 0.00 | -14.86 | -33.35 |
| Ta2 | -101.225 | 0.00 | -14.86 | -33.61 |
| Ta3 | -101.217 | 0.00 | -14.83 | -33.12 |
| Se | -64.679 | 0.00 | -6.51 | -26.68 |
| Br1 | -69.247 | +0.19 | +4.25 | +9.36 |
| Br2 | -68.956 | -0.10 | +6.79 | +11.90 |
| Br3 | -68.765 | -0.29 | +4.33 | +9.41 |
| Br4 | -69.205 | +0.15 | +6.40 | +12.93 |
| Br5 | -68.766 | -0.29 | +4.33 | +9.37 |
| Br6 | -68.752 | -0.31 | +4.53 | +10.48 |
| Br7 | -69.407 | +0.35 | +0.90 | +8.27 |
| Br8 | -68.677 | -0.38 | +5.06 | +10.89 |
| Br9 | -69.265 | +0.21 | +4.32 | +9.99 |
| Br10 | -69.192 | +0.13 | +4.20 | +9.58 |
| Br11 | -68.774 | -0.28 | +4.32 | +9.15 |
| Br12 | -69.363 | +0.31 | +4.18 | +10.64 |
| Br13 | -69.230 | +0.17 | +4.16 | +9.62 |
| Br14 | -68.991 | -0.07 | +6.96 | +12.46 |
| Br15 | -69.397 | +0.34 | +1.00 | +8.95 |
| Br16 | -68.748 | -0.31 | +4.45 | +9.84 |
| Br17 | -69.278 | +0.22 | +4.23 | +9.53 |
| Br18 | -68.673 | -0.38 | +5.05 | +11.23 |
| Br19 | -68.773 | -0.28 | +4.30 | +9.02 |
| Br20 | -69.202 | +0.14 | +6.36 | +13.08 |
| Br21 | -69.384 | +0.33 | +4.23 | +11.58 |
| Br22 | -69.219 | +0.16 | +4.36 | +10.32 |

The Madelung potentials are Ewald sums over point charges at the other nuclei. A higher one binds electrons more tightly, but it leaves out the atom's own charge and the shapes of its neighbours, so it need not follow small shifts. Their energy, E = ½ Σ qV, is -3.27 eV per atom with the Bader charges and -16.44 with the nominal ones.

## Thermal expansion and heat capacity of polymorph S1

The phonons here are calculated in the learned interatomic potential that was used for the structure search.

A harmonic crystal doesn't expand. A real one does because its frequencies change with strain, so that straining it can lower the phonons' free energy at the cost of some elastic energy. Two routes are taken. The first expands to first order about the static structure, which gives every direction. The second finds the least of the free energy over several volumes, which also gives the bulk modulus against temperature, but it keeps the static shape of the cell at each volume. Neither includes the change of frequency that the phonons' own amplitudes bring.

### Polymorph S1

The structure (P1, 27 atoms) was taken from DFT and relaxed again in the learned potential, since phonons need a structure at rest in the forces that are used. Its volume went from 31.285 to 30.444 Å³ per atom, a change of −2.7%, and the furthest that an atom moved within the cell was 0.050 Å. The conventional cell is then a = 6.520, b = 7.166 and c = 18.180 Å, with α = 100.5°, β = 99.8° and γ = 91.0°.

The force constants come from moving each of the 27 atoms of the primitive cell by ±0.02 Å along three axes, in a supercell of 1323 atoms whose shortest repeat is 36.0 Å. On a mesh of 12×12×4 wave vectors, which avoids Γ, the frequencies reach 8.51 THz and average 3.59 THz. As interpolated, the lowest is imaginary, at 0.07i THz, and the 0.00% of the modes that are imaginary or under 0.1 THz are left out of every sum.

The softest interpolated modes were calculated again in supercells that hold their wave vectors, which are given in the conventional cell's reciprocal axes.

| q | Atoms in the supercell | Lowest mode as interpolated (THz) | Calculated directly (THz) |
| --- | --- | --- | --- |
| (−1/24, 1/24, 1/8) | 648 | 0.07i | 0.12 |

The mesh's modes are spread as follows, per atom of the crystal. Each mode is divided among the elements by their shares of its kinetic energy.

| Frequency (THz) | All | Se | Br | Lu | Ta |
| --- | --- | --- | --- | --- | --- |
| 0.00 to 0.28 | 0.0041 | 0.0001 | 0.0028 | 0.0003 | 0.0009 |
| 0.28 to 0.57 | 0.0336 | 0.0009 | 0.0232 | 0.0021 | 0.0074 |
| 0.57 to 0.85 | 0.1209 | 0.0024 | 0.0845 | 0.0075 | 0.0266 |
| 0.85 to 1.14 | 0.1866 | 0.0036 | 0.1357 | 0.0140 | 0.0333 |
| 1.14 to 1.42 | 0.1920 | 0.0040 | 0.1624 | 0.0076 | 0.0180 |
| 1.42 to 1.70 | 0.1789 | 0.0034 | 0.1643 | 0.0038 | 0.0074 |
| 1.70 to 1.99 | 0.1406 | 0.0014 | 0.1252 | 0.0113 | 0.0027 |
| 1.99 to 2.27 | 0.1433 | 0.0020 | 0.1204 | 0.0087 | 0.0122 |
| 2.27 to 2.55 | 0.2221 | 0.0028 | 0.1933 | 0.0071 | 0.0190 |
| 2.55 to 2.84 | 0.1483 | 0.0034 | 0.1257 | 0.0073 | 0.0119 |
| 2.84 to 3.12 | 0.1107 | 0.0022 | 0.0924 | 0.0010 | 0.0152 |
| 3.12 to 3.41 | 0.2104 | 0.0015 | 0.1808 | 0.0012 | 0.0269 |
| 3.41 to 3.69 | 0.1692 | 0.0032 | 0.1442 | 0.0008 | 0.0210 |
| 3.69 to 3.97 | 0.1173 | 0.0088 | 0.1056 | 0.0013 | 0.0016 |
| 3.97 to 4.26 | 0.0590 | 0.0028 | 0.0546 | 0.0009 | 0.0008 |
| 4.26 to 4.54 | 0.0840 | 0.0024 | 0.0736 | 0.0012 | 0.0068 |
| 4.54 to 4.83 | 0.1260 | 0.0017 | 0.1211 | 0.0004 | 0.0027 |
| 4.83 to 5.11 | 0.0616 | 0.0006 | 0.0568 | 0.0017 | 0.0025 |
| 5.11 to 5.39 | 0.0706 | 0.0011 | 0.0601 | 0.0087 | 0.0007 |
| 5.39 to 5.68 | 0.0575 | 0.0007 | 0.0403 | 0.0164 | 0.0001 |
| 5.68 to 5.96 | 0.0077 | 0.0001 | 0.0050 | 0.0026 | 0.0000 |
| 6.24 to 6.53 | 0.0058 | 0.0028 | 0.0023 | 0.0005 | 0.0001 |
| 6.53 to 6.81 | 0.1291 | 0.0119 | 0.1036 | 0.0018 | 0.0118 |
| 6.81 to 7.10 | 0.0292 | 0.0063 | 0.0157 | 0.0007 | 0.0064 |
| 7.10 to 7.38 | 0.0442 | 0.0019 | 0.0265 | 0.0001 | 0.0157 |
| 7.38 to 7.66 | 0.1199 | 0.0195 | 0.0750 | 0.0010 | 0.0244 |
| 7.66 to 7.95 | 0.1166 | 0.0116 | 0.0788 | 0.0008 | 0.0254 |
| 7.95 to 8.23 | 0.0849 | 0.0066 | 0.0551 | 0.0005 | 0.0227 |
| 8.23 to 8.52 | 0.0258 | 0.0016 | 0.0151 | 0.0001 | 0.0091 |

#### Heat capacity and entropy

With x = hν/kT, a mode adds k·x²eˣ/(eˣ − 1)² to the heat capacity, k[x/(eˣ − 1) − ln(1 − e⁻ˣ)] to the entropy, and hν/2 + kT ln(1 − e⁻ˣ) to the free energy. These are averaged over the mesh, and given per atom. The mean square frequency is 17.80 THz², which corresponds to a Debye temperature of (h/k)·√(5⟨ν²⟩/3) = 261 K.

| T (K) | Free energy (meV) | Energy (meV) | Entropy (k) | Cv (k) | Cv (J/(g K)) |
| --- | --- | --- | --- | --- | --- |
| 0 | 22.25 | 22.25 | 0.0000 | 0.0000 | 0.0000 |
| 30 | 21.78 | 23.15 | 0.5310 | 0.8800 | 0.0773 |
| 40 | 21.19 | 24.05 | 0.8304 | 1.2083 | 0.1062 |
| 50 | 20.35 | 25.22 | 1.1305 | 1.4832 | 0.1303 |
| 75 | 17.14 | 28.99 | 1.8340 | 1.9816 | 0.1741 |
| 100 | 12.51 | 33.62 | 2.4502 | 2.2935 | 0.2015 |
| 125 | 6.64 | 38.79 | 2.9849 | 2.4916 | 0.2189 |
| 150 | −0.30 | 44.31 | 3.4514 | 2.6210 | 0.2303 |
| 200 | −16.91 | 55.96 | 4.2284 | 2.7699 | 0.2434 |
| 250 | −36.53 | 68.08 | 4.8556 | 2.8471 | 0.2502 |
| 300 | −58.61 | 80.45 | 5.3789 | 2.8915 | 0.2541 |
| 350 | −82.77 | 92.97 | 5.8269 | 2.9192 | 0.2565 |
| 400 | −108.74 | 105.59 | 6.2180 | 2.9376 | 0.2581 |
| 450 | −136.29 | 118.28 | 6.5648 | 2.9504 | 0.2593 |
| 500 | −165.26 | 131.01 | 6.8761 | 2.9596 | 0.2601 |
| 600 | −226.91 | 156.57 | 7.4169 | 2.9718 | 0.2611 |
| 700 | −292.85 | 182.21 | 7.8756 | 2.9791 | 0.2618 |
| 800 | −362.47 | 207.91 | 8.2737 | 2.9840 | 0.2622 |
| 900 | −435.31 | 233.64 | 8.6254 | 2.9873 | 0.2625 |
| 1000 | −511.02 | 259.39 | 8.9403 | 2.9897 | 0.2627 |

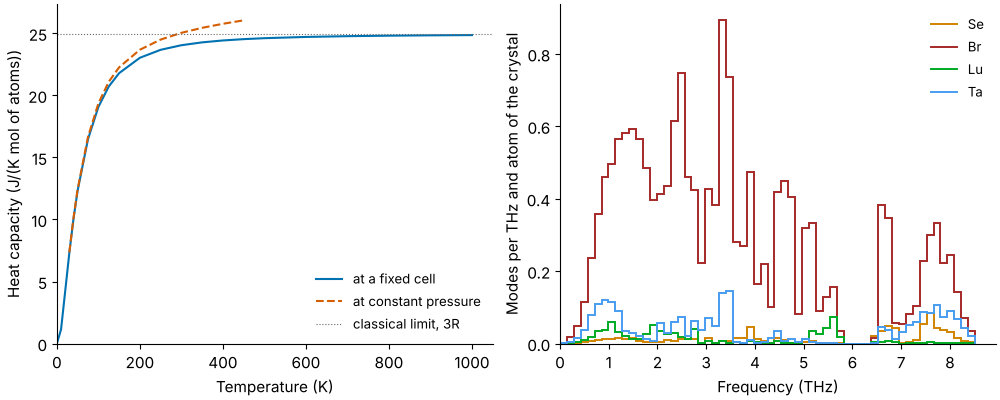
The lattice's heat capacity in S1 (left), and the density of the phonons from which it comes, divided among the elements by their shares of each mode's kinetic energy (right). The curve at constant pressure ends before the strain from warming passes 1.7% in the mean or 3% in one direction.

#### Stiffness

The cell was strained by ±0.6% in each of the six Voigt directions, with shears as engineering strains, and its atoms were relaxed each time. x, y and z are the Cartesian axes in which the conventional cell's unit vectors are a = (1.000, 0.000, 0.000), b = (−0.018, 1.000, 0.000), c = (−0.171, −0.185, 0.968). Stresses are in GPa, and positive in tension.

| Strain | xx | yy | zz | yz | xz | xy | Energy (meV/atom) | Largest shift (Å) |
| --- | --- | --- | --- | --- | --- | --- | --- | --- |
| +xx | 0.142 | 0.033 | 0.046 | 0.011 | 0.001 | 0.003 | 0.084 | 0.013 |
| −xx | −0.156 | −0.035 | −0.049 | −0.012 | −0.001 | −0.004 | 0.090 | 0.013 |
| +yy | 0.032 | 0.121 | 0.057 | −0.007 | −0.003 | 0.000 | 0.073 | 0.014 |
| −yy | −0.035 | −0.136 | −0.060 | 0.008 | 0.003 | 0.001 | 0.078 | 0.014 |
| +zz | 0.046 | 0.056 | 0.138 | 0.020 | 0.000 | 0.002 | 0.082 | 0.019 |
| −zz | −0.049 | −0.062 | −0.150 | −0.021 | −0.002 | −0.001 | 0.087 | 0.019 |
| +yz | 0.010 | −0.008 | 0.019 | 0.063 | 0.003 | −0.001 | 0.038 | 0.010 |
| −yz | −0.012 | 0.006 | −0.023 | −0.063 | −0.003 | 0.001 | 0.038 | 0.010 |
| +xz | 0.000 | −0.004 | 0.000 | 0.003 | 0.044 | 0.007 | 0.028 | 0.014 |
| −xz | −0.002 | 0.002 | −0.002 | −0.003 | −0.044 | −0.007 | 0.028 | 0.014 |
| +xy | 0.003 | −0.002 | 0.001 | −0.001 | 0.007 | 0.035 | 0.022 | 0.012 |
| −xy | −0.004 | 0.000 | −0.003 | 0.001 | −0.007 | −0.036 | 0.023 | 0.012 |

Each column of the stiffness is the difference between two such stresses over 0.012. So C₁₁ = (0.142 − (−0.156))/0.012 = 24.8 GPa. Making the matrix symmetric and giving it the relaxed structure's symmetry changes no entry by more than 0.1 GPa.

| C (GPa) | xx | yy | zz | yz | xz | xy |
| --- | --- | --- | --- | --- | --- | --- |
| xx | 24.8 | 5.6 | 7.9 | 1.8 | 0.2 | 0.6 |
| yy | 5.6 | 21.4 | 9.8 | −1.2 | −0.5 | −0.1 |
| zz | 7.9 | 9.8 | 24.0 | 3.5 | 0.2 | 0.3 |
| yz | 1.8 | −1.2 | 3.5 | 10.5 | 0.4 | −0.2 |
| xz | 0.2 | −0.5 | 0.2 | 0.4 | 7.4 | 1.2 |
| xy | 0.6 | −0.1 | 0.3 | −0.2 | 1.2 | 5.9 |

Its least eigenvalue is 5.2 GPa, so it resists every strain. Its inverse is the compliance S, and one over the sum of S's upper left nine entries is the static bulk modulus under even pressure, 12.7 GPa.

#### Grüneisen parameters

The force constants were calculated again in each of the twelve strained cells. A mode with eigenvector e and angular frequency ω then has γᵢ = −⟨e|∂D/∂εᵢ|e⟩/(2ω²) = −∂ln ω/∂εᵢ, where D is the dynamical matrix, and its volume parameter is the mean of γ along x, y and z. The optical modes at Γ are these. Modes within 0.005 THz share their mean. No separate long-range electric term is added to the phonons, so the splitting of longitudinal from transverse optical modes is missing at Γ and rough near it.

| Mode | THz | Mostly | γ xx | γ yy | γ zz | γ volume |
| --- | --- | --- | --- | --- | --- | --- |
| 4 | 0.58 | Br 73% | 6.85 | 1.67 | 2.26 | 3.59 |
| 5 | 0.66 | Br 70% | 3.84 | 2.46 | 4.27 | 3.52 |
| 6 | 0.68 | Br 67% | 1.79 | 2.51 | 6.05 | 3.45 |
| 7 | 0.77 | Br 76% | 1.54 | 2.99 | 4.75 | 3.10 |
| 8 | 0.95 | Br 69% | 2.82 | 2.96 | 6.55 | 4.11 |
| 9 | 1.00 | Br 69% | 3.32 | 2.54 | 5.15 | 3.67 |
| 10 | 1.14 | Br 70% | 2.05 | 2.61 | 3.53 | 2.73 |
| 11 | 1.17 | Br 74% | 2.20 | 2.03 | 3.41 | 2.54 |
| 12 | 1.29 | Br 96% | 1.80 | 3.71 | 4.14 | 3.22 |
| 13 | 1.31 | Br 93% | 1.77 | 2.44 | 3.32 | 2.51 |
| 14 | 1.42 | Br 96% | 2.90 | 2.34 | 2.12 | 2.45 |
| 15 | 1.44 | Br 84% | 2.13 | 1.53 | 2.03 | 1.90 |
| 16 | 1.46 | Br 84% | 1.87 | 1.39 | 2.70 | 1.99 |
| 17 | 1.50 | Br 94% | 2.43 | 2.54 | 2.96 | 2.64 |
| 18 | 1.61 | Br 98% | 2.33 | 2.02 | 2.14 | 2.16 |
| 19 | 1.65 | Br 98% | 2.65 | 2.49 | 3.16 | 2.76 |
| 20 | 1.73 | Br 99% | 1.76 | 2.28 | 2.56 | 2.20 |
| 21 | 1.81 | Br 94% | 1.44 | 1.21 | 1.70 | 1.45 |
| 22 | 1.88 | Br 96% | 2.14 | 2.47 | 1.91 | 2.17 |
| 23 | 1.95 | Br 83% | 1.13 | 1.60 | 2.10 | 1.61 |
| 24 | 2.07 | Br 77% | 1.02 | 1.08 | 1.26 | 1.12 |
| 25 | 2.08 | Br 88% | 1.02 | 1.08 | 1.26 | 1.12 |
| 26 | 2.20 | Br 92% | 0.70 | 0.63 | 1.43 | 0.92 |
| 27 | 2.27 | Br 83% | 1.02 | 0.84 | 1.16 | 1.00 |
| 28 | 2.30 | Br 83% | 0.88 | 1.04 | 1.12 | 1.01 |
| 29 | 2.33 | Br 71% | 1.11 | 1.03 | 0.67 | 0.93 |
| 30 | 2.42 | Br 95% | 1.37 | 1.10 | 1.02 | 1.16 |
| 31 | 2.47 | Br 98% | 1.48 | 1.13 | 1.06 | 1.22 |
| 32 | 2.49 | Br 81% | 0.55 | 0.55 | 0.63 | 0.58 |
| 33 | 2.56 | Br 92% | 0.92 | 0.55 | 0.65 | 0.71 |
| 34 | 2.61 | Br 88% | 0.69 | 0.58 | 1.03 | 0.77 |
| 35 | 2.65 | Br 89% | 0.81 | 0.78 | 1.06 | 0.88 |
| 36 | 2.70 | Br 71% | 0.53 | 0.75 | 0.85 | 0.71 |
| 37 | 2.74 | Br 85% | 1.14 | 0.89 | 0.78 | 0.94 |
| 38 | 2.89 | Br 83% | 0.40 | 0.68 | 0.61 | 0.56 |
| 39 | 3.05 | Br 75% | 0.23 | 0.62 | 0.30 | 0.39 |
| 40 | 3.06 | Br 85% | 0.33 | 0.66 | 0.52 | 0.51 |
| 41 | 3.20 | Br 84% | 0.10 | 0.48 | 0.04 | 0.20 |
| 42 | 3.28 | Br 88% | 0.40 | 0.36 | 0.38 | 0.38 |
| 43 | 3.31 | Br 75% | 0.33 | 0.17 | 0.12 | 0.21 |
| 44 | 3.34 | Br 85% | 0.27 | 0.32 | 0.17 | 0.26 |
| 45 | 3.36 | Br 91% | 0.39 | 0.47 | 0.39 | 0.41 |
| 46 | 3.41 | Br 86% | 0.30 | 0.37 | 0.28 | 0.32 |
| 47 | 3.42 | Br 86% | 0.40 | 0.40 | 0.43 | 0.41 |
| 48 | 3.47 | Br 67% | 0.02 | 0.37 | 0.38 | 0.26 |
| 49 | 3.51 | Br 98% | 0.61 | 0.71 | 0.59 | 0.64 |
| 50 | 3.62 | Br 91% | 0.48 | 1.03 | 1.21 | 0.90 |
| 51 | 3.79 | Br 99% | 0.59 | 0.56 | 0.67 | 0.61 |
| 52 | 3.82 | Br 77% | 0.16 | 0.60 | 0.73 | 0.49 |
| 53 | 3.88 | Br 91% | 0.24 | 0.60 | 0.63 | 0.49 |
| 54 | 3.89 | Br 87% | 0.25 | 0.78 | 0.89 | 0.64 |
| 55 | 4.11 | Br 98% | 0.21 | 0.72 | 0.61 | 0.51 |
| 56 | 4.40 | Br 85% | 0.29 | 0.54 | 0.55 | 0.46 |
| 57 | 4.48 | Br 89% | 0.28 | 0.45 | 0.53 | 0.42 |
| 58 | 4.57 | Br 100% | 0.19 | 0.31 | 0.62 | 0.37 |
| 59 | 4.64 | Br 91% | 0.50 | 0.49 | 0.68 | 0.56 |
| 60 | 4.78 | Br 99% | 0.66 | 0.16 | 0.14 | 0.32 |
| 61 | 4.90 | Br 93% | 0.33 | 0.25 | 0.54 | 0.37 |
| 62 | 4.99 | Br 96% | 0.14 | 0.29 | 0.35 | 0.26 |
| 63 | 5.09 | Br 80% | 0.56 | 0.42 | 0.80 | 0.59 |
| 64 | 5.19 | Br 91% | 0.68 | 0.48 | 0.21 | 0.46 |
| 65 | 5.53 | Br 71% | 0.70 | 0.33 | 0.37 | 0.46 |
| 66 | 5.61 | Br 71% | 0.63 | 0.52 | 0.24 | 0.46 |
| 67 | 6.49 | Se 52% | 0.39 | 0.14 | 0.23 | 0.25 |
| 68 | 6.61 | Br 83% | 0.24 | 0.09 | 0.19 | 0.17 |
| 69 | 6.63 | Br 90% | 0.29 | 0.09 | 0.10 | 0.16 |
| 70 | 6.72 | Br 88% | 0.28 | 0.05 | 0.11 | 0.14 |
| 71 | 6.97 | Br 61% | 0.23 | 0.04 | −0.14 | 0.04 |
| 72 | 7.24 | Br 59% | 0.22 | −0.04 | −0.10 | 0.03 |
| 73 | 7.40 | Br 63% | 0.22 | −0.05 | −0.02 | 0.05 |
| 74 | 7.45 | Br 66% | 0.10 | 0.09 | 0.14 | 0.11 |
| 75 | 7.63 | Br 49% | 0.19 | 0.00 | 0.15 | 0.12 |
| 76 | 7.74 | Br 70% | 0.10 | 0.19 | 0.25 | 0.18 |
| 77 | 7.78 | Br 73% | 0.12 | 0.20 | 0.28 | 0.20 |
| 78 | 7.92 | Br 69% | 0.04 | 0.24 | 0.30 | 0.20 |
| 79 | 7.93 | Br 69% | 0.14 | 0.24 | 0.17 | 0.18 |
| 80 | 8.01 | Br 70% | 0.14 | 0.17 | 0.21 | 0.18 |
| 81 | 8.05 | Br 60% | 0.16 | 0.19 | 0.16 | 0.17 |

Over the whole mesh, with the branches numbered by frequency at each wave vector:

| Branch | Range (THz) | Mean γ | Its standard deviation | Heat capacity at 300 K (k) | Mostly |
| --- | --- | --- | --- | --- | --- |
| 1 | 0.07i to 0.83 | 4.06 | 0.79 | 0.996 | Br 69% |
| 2 | 0.15 to 0.89 | 3.65 | 0.42 | 0.999 | Br 70% |
| 3 | 0.20 to 0.92 | 3.58 | 0.33 | 0.999 | Br 71% |
| 4 | 0.44 to 0.96 | 3.46 | 0.23 | 0.999 | Br 72% |
| 5 | 0.47 to 1.01 | 3.61 | 0.31 | 0.998 | Br 73% |
| 6 | 0.67 to 1.03 | 3.49 | 0.34 | 0.998 | Br 72% |
| 7 | 0.78 to 1.07 | 3.45 | 0.37 | 0.998 | Br 72% |
| 8 | 0.89 to 1.13 | 3.24 | 0.34 | 0.998 | Br 71% |
| 9 | 0.97 to 1.16 | 3.23 | 0.33 | 0.997 | Br 73% |
| 10 | 1.06 to 1.19 | 3.08 | 0.28 | 0.997 | Br 74% |
| 11 | 1.16 to 1.25 | 2.91 | 0.25 | 0.997 | Br 78% |
| 12 | 1.20 to 1.30 | 3.02 | 0.28 | 0.997 | Br 87% |
| 13 | 1.24 to 1.35 | 2.86 | 0.20 | 0.996 | Br 89% |
| 14 | 1.30 to 1.42 | 2.32 | 0.21 | 0.996 | Br 88% |
| 15 | 1.37 to 1.45 | 2.16 | 0.17 | 0.996 | Br 89% |
| 16 | 1.40 to 1.51 | 2.21 | 0.23 | 0.995 | Br 90% |
| 17 | 1.50 to 1.58 | 2.33 | 0.15 | 0.995 | Br 93% |
| 18 | 1.55 to 1.64 | 2.22 | 0.31 | 0.995 | Br 93% |
| 19 | 1.60 to 1.70 | 2.23 | 0.28 | 0.994 | Br 92% |
| 20 | 1.67 to 1.75 | 2.14 | 0.11 | 0.994 | Br 94% |
| 21 | 1.75 to 1.83 | 1.84 | 0.18 | 0.993 | Br 92% |
| 22 | 1.81 to 1.89 | 1.63 | 0.30 | 0.993 | Br 88% |
| 23 | 1.86 to 1.98 | 1.38 | 0.18 | 0.992 | Br 85% |
| 24 | 1.95 to 2.08 | 1.08 | 0.12 | 0.991 | Br 84% |
| 25 | 2.07 to 2.11 | 1.21 | 0.06 | 0.991 | Br 79% |
| 26 | 2.11 to 2.23 | 1.01 | 0.06 | 0.990 | Br 91% |
| 27 | 2.18 to 2.29 | 0.98 | 0.14 | 0.989 | Br 83% |
| 28 | 2.26 to 2.34 | 0.92 | 0.09 | 0.989 | Br 84% |
| 29 | 2.31 to 2.37 | 1.04 | 0.09 | 0.988 | Br 85% |
| 30 | 2.36 to 2.45 | 1.08 | 0.05 | 0.988 | Br 92% |
| 31 | 2.40 to 2.49 | 0.98 | 0.14 | 0.987 | Br 89% |
| 32 | 2.46 to 2.52 | 0.76 | 0.19 | 0.987 | Br 85% |
| 33 | 2.49 to 2.64 | 0.80 | 0.09 | 0.986 | Br 88% |
| 34 | 2.52 to 2.68 | 0.85 | 0.12 | 0.986 | Br 89% |
| 35 | 2.55 to 2.71 | 0.89 | 0.10 | 0.985 | Br 92% |
| 36 | 2.70 to 2.74 | 0.73 | 0.08 | 0.984 | Br 77% |
| 37 | 2.73 to 2.79 | 0.79 | 0.10 | 0.984 | Br 80% |
| 38 | 2.87 to 2.94 | 0.62 | 0.06 | 0.982 | Br 86% |
| 39 | 3.04 to 3.07 | 0.38 | 0.04 | 0.980 | Br 79% |
| 40 | 3.06 to 3.13 | 0.41 | 0.05 | 0.980 | Br 85% |
| 41 | 3.15 to 3.21 | 0.25 | 0.04 | 0.979 | Br 86% |
| 42 | 3.20 to 3.28 | 0.36 | 0.08 | 0.978 | Br 89% |
| 43 | 3.25 to 3.31 | 0.29 | 0.06 | 0.977 | Br 78% |
| 44 | 3.30 to 3.35 | 0.28 | 0.07 | 0.977 | Br 85% |
| 45 | 3.34 to 3.37 | 0.34 | 0.04 | 0.976 | Br 88% |
| 46 | 3.37 to 3.43 | 0.38 | 0.04 | 0.976 | Br 90% |
| 47 | 3.41 to 3.45 | 0.35 | 0.07 | 0.975 | Br 84% |
| 48 | 3.43 to 3.48 | 0.40 | 0.10 | 0.975 | Br 85% |
| 49 | 3.45 to 3.51 | 0.35 | 0.15 | 0.975 | Br 76% |
| 50 | 3.54 to 3.66 | 0.81 | 0.03 | 0.973 | Br 91% |
| 51 | 3.65 to 3.79 | 0.48 | 0.07 | 0.971 | Br 99% |
| 52 | 3.81 to 3.87 | 0.58 | 0.04 | 0.969 | Br 82% |
| 53 | 3.84 to 3.91 | 0.45 | 0.05 | 0.968 | Br 94% |
| 54 | 3.86 to 4.12 | 0.61 | 0.05 | 0.967 | Br 86% |
| 55 | 4.11 to 4.20 | 0.53 | 0.04 | 0.964 | Br 95% |
| 56 | 4.38 to 4.44 | 0.47 | 0.01 | 0.960 | Br 86% |
| 57 | 4.43 to 4.58 | 0.46 | 0.02 | 0.958 | Br 88% |
| 58 | 4.47 to 4.61 | 0.43 | 0.06 | 0.957 | Br 95% |
| 59 | 4.58 to 4.67 | 0.48 | 0.08 | 0.956 | Br 95% |
| 60 | 4.67 to 4.80 | 0.34 | 0.02 | 0.953 | Br 95% |
| 61 | 4.80 to 4.94 | 0.33 | 0.01 | 0.952 | Br 97% |
| 62 | 4.99 to 5.06 | 0.29 | 0.02 | 0.948 | Br 96% |
| 63 | 5.04 to 5.16 | 0.51 | 0.06 | 0.946 | Br 88% |
| 64 | 5.14 to 5.29 | 0.50 | 0.06 | 0.944 | Br 83% |
| 65 | 5.34 to 5.56 | 0.48 | 0.02 | 0.939 | Br 74% |
| 66 | 5.54 to 5.73 | 0.42 | 0.03 | 0.935 | Br 67% |
| 67 | 6.45 to 6.62 | 0.17 | 0.04 | 0.913 | Br 73% |
| 68 | 6.58 to 6.68 | 0.16 | 0.01 | 0.911 | Br 84% |
| 69 | 6.63 to 6.74 | 0.16 | 0.01 | 0.910 | Br 86% |
| 70 | 6.70 to 6.89 | 0.18 | 0.02 | 0.907 | Br 59% |
| 71 | 6.91 to 7.25 | 0.04 | 0.01 | 0.899 | Br 60% |
| 72 | 7.22 to 7.51 | 0.06 | 0.02 | 0.892 | Br 60% |
| 73 | 7.29 to 7.59 | 0.09 | 0.03 | 0.889 | Br 62% |
| 74 | 7.46 to 7.64 | 0.12 | 0.02 | 0.887 | Br 61% |
| 75 | 7.55 to 7.75 | 0.14 | 0.02 | 0.884 | Br 66% |
| 76 | 7.61 to 7.81 | 0.15 | 0.02 | 0.882 | Br 68% |
| 77 | 7.70 to 7.89 | 0.17 | 0.02 | 0.880 | Br 70% |
| 78 | 7.81 to 8.04 | 0.16 | 0.02 | 0.877 | Br 64% |
| 79 | 7.92 to 8.11 | 0.19 | 0.01 | 0.874 | Br 69% |
| 80 | 7.98 to 8.28 | 0.19 | 0.02 | 0.871 | Br 65% |
| 81 | 8.07 to 8.51 | 0.18 | 0.02 | 0.866 | Br 59% |

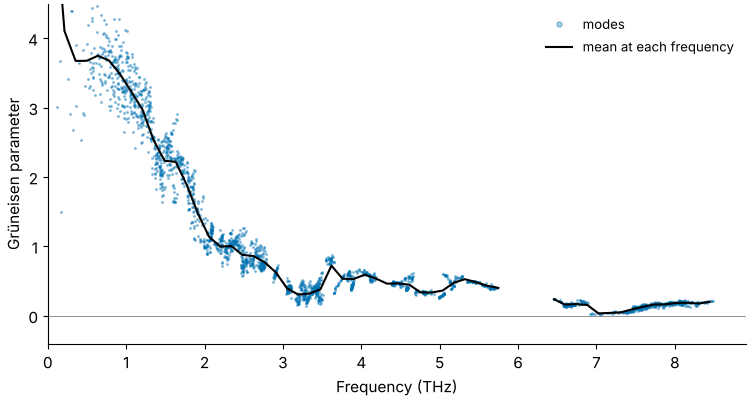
The volume Grüneisen parameters of 2,500 modes of S1 picked at random from the mesh, of which 10 lie outside the plot. A positive one softens as the crystal swells. Modes with a negative one hold 0.0% of the heat capacity at 300 K.

#### Expansion to first order

Warming at a fixed cell builds up a thermal pressure, positive in compression, whose slope with temperature is Σ c·γᵢ/V over the modes, where c is a mode's heat capacity. Letting the cell yield turns that into α = S·Σ c·γ/V. At 300 K, Cv = 2.8915 k per atom and V = 30.444 Å³ per atom, so Cv/V = 1.3113 MPa/K.

| Direction | γ, weighted by heat capacity | Thermal pressure's slope (MPa/K) | α (10⁻⁶/K) |
| --- | --- | --- | --- |
| xx | 1.106 | 1.450 | 37.19 |
| yy | 1.164 | 1.527 | 43.70 |
| zz | 1.223 | 1.604 | 38.13 |
| yz | 0.046 | 0.060 | −8.68 |
| xz | 0.000 | 0.000 | 3.01 |
| xy | −0.015 | −0.019 | −8.79 |

The first three add up to a volume coefficient of 119.0×10⁻⁶/K, and the shears are engineering strains. The tensor's principal values are 34.7, 36.3, 48.0×10⁻⁶/K. Zero-point motion alone swells the static cell by 0.53% in volume. The heat capacity at constant pressure adds T·V·α·C·α, which is 0.1201 k per atom at 300 K.

| T (K) | γ = αBV/Cv | α along a (10⁻⁶/K) | along b | along c | α volume | Volume over the static one (%) | Cp (J/(K mol of atoms)) |
| --- | --- | --- | --- | --- | --- | --- | --- |
| 30 | 2.264 | 23.44 | 26.48 | 22.22 | 70.93 | 0.634 | 7.352 |
| 40 | 1.955 | 27.20 | 31.31 | 26.81 | 84.08 | 0.712 | 10.112 |
| 50 | 1.755 | 29.57 | 34.50 | 29.83 | 92.70 | 0.801 | 12.433 |
| 75 | 1.483 | 32.87 | 38.87 | 34.00 | 104.61 | 1.050 | 16.668 |
| 100 | 1.351 | 34.53 | 40.91 | 36.00 | 110.34 | 1.319 | 19.355 |
| 125 | 1.279 | 35.47 | 42.01 | 37.11 | 113.50 | 1.599 | 21.094 |
| 150 | 1.237 | 36.06 | 42.65 | 37.78 | 115.40 | 1.886 | 22.262 |
| 200 | 1.191 | 36.70 | 43.33 | 38.51 | 117.45 | 2.468 | 23.678 |
| 250 | 1.169 | 37.02 | 43.67 | 38.87 | 118.46 | 3.058 | 24.496 |
| 300 | 1.156 | 37.20 | 43.85 | 39.07 | 119.02 | 3.652 | 25.039 |
| 350 | 1.149 | 37.31 | 43.97 | 39.20 | 119.37 | 4.248 | 25.443 |
| 400 | 1.144 | 37.38 | 44.04 | 39.28 | 119.60 | 4.846 | 25.768 |
| 450 | 1.140 | 37.43 | 44.09 | 39.34 | 119.76 | 5.444 | 26.047 |

Under 30 K the mesh is too coarse for the few modes that count. By 500 K the strain from warming has passed 1.7% in the mean or 3% in one direction, and a theory of first order gives no value.

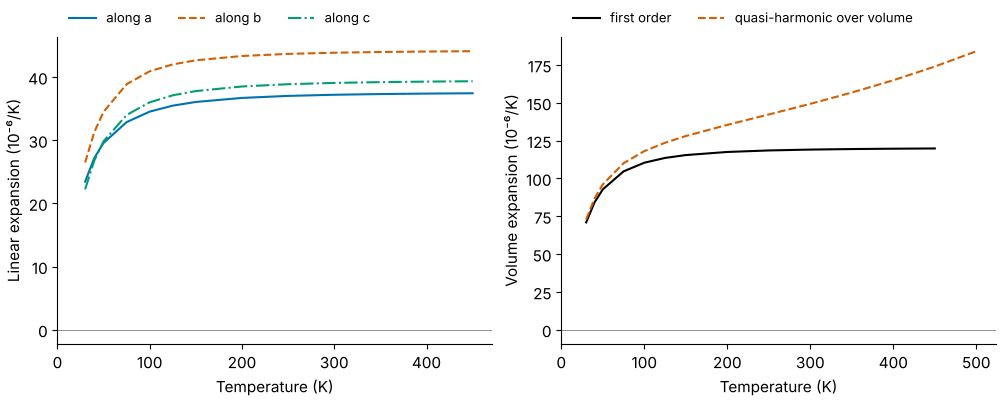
The coefficients of thermal expansion of S1, along the conventional cell's axes to first order (left) and of its volume (right). The first-order curves end before the strain from warming passes 1.7% in the mean or 3% in one direction. The quasi-harmonic curve ends where its least free energy leaves the volumes in the fit, or at 1,000 K.

#### The quasi-harmonic approximation over volume

At each of these volumes the cell's shape and the atoms were relaxed in the static potential, and the phonons were calculated again. Energies are in meV per atom, the static one being measured from the static minimum.

| Change (%) | Volume (Å³/atom) | Static energy | Static pressure (GPa) | Lowest mode (THz) | Mean (THz) | Phonons' free energy at 0 K | 300 K | 600 K | 900 K | In the fit |
| --- | --- | --- | --- | --- | --- | --- | --- | --- | --- | --- |
| −3.5 | 29.379 | 1.67 | 0.533 | 0.03i | 3.666 | 22.74 | −55.43 | −220.62 | −425.89 | yes |
| −2.0 | 29.835 | 0.52 | 0.282 | 0.05i | 3.630 | 22.52 | −56.81 | −223.35 | −429.99 | yes |
| −1.0 | 30.140 | 0.13 | 0.134 | 0.06i | 3.608 | 22.38 | −57.71 | −225.14 | −432.66 | yes |
| 0.0 | 30.444 | 0.00 | 0.000 | 0.07i | 3.586 | 22.25 | −58.61 | −226.91 | −435.31 | yes |
| 1.0 | 30.749 | 0.12 | −0.121 | 0.08i | 3.566 | 22.12 | −59.48 | −228.65 | −437.91 | yes |
| 2.0 | 31.053 | 0.45 | −0.230 | 0.09i | 3.547 | 22.00 | −60.34 | −230.35 | −440.46 | yes |
| 3.5 | 31.510 | 1.32 | −0.374 | 0.10i | 3.520 | 21.84 | −61.55 | −232.74 | −444.03 | yes |
| 5.0 | 31.966 | 2.57 | −0.496 | 0.10i | 3.496 | 21.69 | −62.75 | −235.12 | −447.60 | yes |
| 7.0 | 32.575 | 4.71 | −0.630 | 0.11i | 3.466 | 21.50 | −64.33 | −238.26 | −452.28 | yes |
| 9.5 | 33.336 | 8.02 | −0.755 | 0.12i | 3.434 | 21.30 | −66.28 | −242.10 | −458.03 | yes |

Modes that are imaginary or under 0.1 THz are left out of the sums, and take their entropy with them. So the fit uses the longest run of volumes round the static one in which a real lowest mode keeps a third of its frequency, the share that is left out changes by under 0.05%, the cell relaxed, and the results lie on smooth curves.

The static energy is fitted by a third-order Birch–Murnaghan curve, which gives the calculated pressures within 0.01 GPa, and the phonons' free energy by a parabola, which misses it at 300 K by at most 0.032 meV per atom. Their sum F is least at the equilibrium volume. There B = V·∂²F/∂V², α = (∂s/∂V)/B with s the entropy, and Cp = Cv + T·V·B·α².

| T (K) | Volume (Å³/atom) | B (GPa) | α volume (10⁻⁶/K) | The same to first order | Cp (J/(K mol of atoms)) |
| --- | --- | --- | --- | --- | --- |
| 0 | 30.6075 | 12.5 | 0.0 | 0.0 | 0.000 |
| 50 | 30.6916 | 12.1 | 96.0 | 92.7 | 12.498 |
| 75 | 30.7717 | 11.9 | 110.0 | 104.6 | 16.730 |
| 100 | 30.8598 | 11.6 | 118.0 | 110.3 | 19.417 |
| 125 | 30.9528 | 11.3 | 123.5 | 113.5 | 21.161 |
| 150 | 31.0507 | 11.0 | 128.0 | 115.4 | 22.336 |
| 200 | 31.2556 | 10.5 | 135.4 | 117.4 | 23.782 |
| 250 | 31.4732 | 9.9 | 142.2 | 118.5 | 24.646 |
| 300 | 31.7038 | 9.4 | 149.3 | 119.0 | 25.255 |
| 350 | 31.9472 | 8.8 | 156.7 | 119.4 | 25.744 |
| 400 | 32.2044 | 8.3 | 164.9 | 119.6 | 26.177 |
| 450 | 32.4785 | 7.7 | 173.9 | 119.8 | 26.589 |
| 500 | 32.7704 | 7.1 | 184.0 | none | 27.001 |

By 600 K the least free energy has left the volumes in the fit, and no value is given.

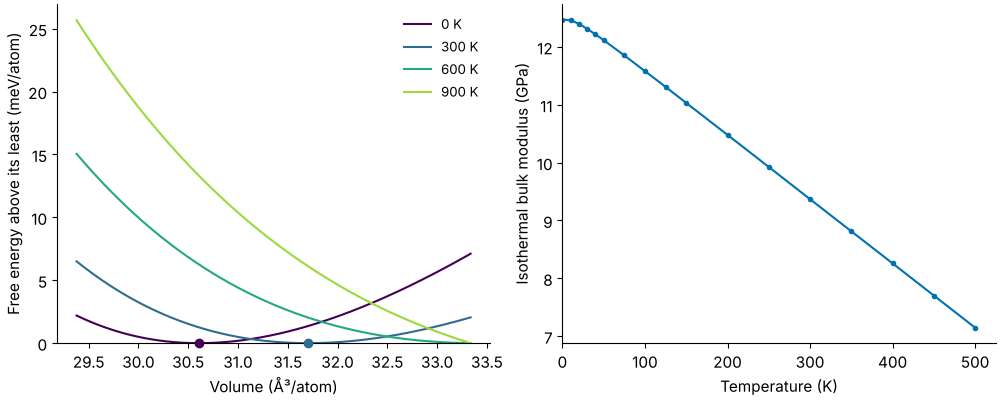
The fitted quasi-harmonic free energy of S1 against volume, each curve measured from its own lowest value, with a dot on each minimum that lies inside the range (left). The bulk modulus is the curvature at the minimum (right).

#### Error bars

The first-order calculation was repeated with a supercell of 648 atoms, a mesh of 10×8×4 and strains of ±1.0%. Its lowest mode is 0.03i THz. At 300 K the two runs give the following.

| Run | α along a (10⁻⁶/K) | along b | along c | α volume | γ = αBV/Cv | Static B (GPa) | Cp (J/(K mol of atoms)) | Entropy (J/(K mol of atoms)) |
| --- | --- | --- | --- | --- | --- | --- | --- | --- |
| Main | 37.20 | 43.85 | 39.07 | 119.02 | 1.16 | 12.74 | 25.04 | 44.72 |
| Repeated | 36.71 | 44.50 | 38.65 | 118.82 | 1.16 | 12.78 | 25.04 | 44.72 |

The fit over volume was repeated without an outer volume.

| Fit | B (GPa) | α volume (10⁻⁶/K) |
| --- | --- | --- |
| All volumes | 9.37 | 149.25 |
| Without the smallest | 9.32 | 149.97 |
| Without the largest | 9.55 | 144.99 |

| Value | Source | Arithmetic | Change |
| --- | --- | --- | --- |
| Volume expansion, first order (10⁻⁶/K) | supercell, mesh and strain | 118.82 − 119.02 | −0.20 |
| Volume expansion, first order (10⁻⁶/K) | the two theories | 149.25 − 119.02 | 30.23 |
| Volume expansion, quasi-harmonic over volume (10⁻⁶/K) | the two theories | 119.02 − 149.25 | −30.23 |
| Volume expansion, quasi-harmonic over volume (10⁻⁶/K) | the fit's range | 144.99 − 149.25 | −4.26 |
| Grüneisen parameter, αBV/Cv | supercell, mesh and strain | 1.16 − 1.16 | 0.00 |
| Grüneisen parameter, αBV/Cv | the two theories | 30.23 × 0.0097, which is BV/Cv in 10⁶ K | 0.29 |
| Cp (J/(K mol of atoms)) | supercell, mesh and strain | 25.04 − 25.04 | 0.00 |
| Cp (J/(K mol of atoms)) | the expansion's bar | 2 × 30.23/119.02 × 1.00, which is Cp − Cv | 0.51 |
| Vibrational entropy (J/(K mol of atoms)) | supercell, mesh and strain | 44.72 − 44.72 | 0.00 |
| Static bulk modulus (GPa) | supercell, mesh and strain | 12.78 − 12.74 | 0.04 |
| Bulk modulus, quasi-harmonic over volume (GPa) | the fit's range | 9.55 − 9.37 | 0.18 |

A value's bar is the root of the sum of the squares of its changes, and at least one in the last place that is printed.

### The polymorph's values

| At 300 K | Value | Error bar | The bar covers |
| --- | --- | --- | --- |
| Volume expansion, first order (10⁻⁶/K) | 119.0 | ±30.2 | supercell, mesh and strain; the two theories |
| Volume expansion, quasi-harmonic over volume (10⁻⁶/K) | 149.3 | ±30.5 | the two theories; the fit's range |
| Grüneisen parameter, αBV/Cv | 1.16 | ±0.29 | supercell, mesh and strain; the two theories |
| Cp (J/(K mol of atoms)) | 25.04 | ±0.51 | supercell, mesh and strain; the expansion's bar |
| Vibrational entropy (J/(K mol of atoms)) | 44.72 | ±0.01 | supercell, mesh and strain |
| Static bulk modulus (GPa) | 12.7 | ±0.1 | supercell, mesh and strain |
| Bulk modulus, quasi-harmonic over volume (GPa) | 9.4 | ±0.2 | the fit's range |
| Cp (J/(g K)) | 0.265 | ±0.005 | supercell, mesh and strain; the expansion's bar |
| Debye temperature of the hot limit, from the mean square frequency (K) | 261 | not calculated | nothing |

The linear expansion of S1 at 300 K, to first order and in 10⁻⁶/K, is:

| Run | Along a | Along b | Along c | Least principal value | Middle | Greatest |
| --- | --- | --- | --- | --- | --- | --- |
| Main | 37.2 | 43.9 | 39.1 | 34.7 | 36.3 | 48.0 |
| Repeated with other settings | 36.7 | 44.5 | 38.7 | 34.8 | 36.2 | 47.8 |

As a test, six supercells were drawn from the harmonic phonons' own distribution of displacements, with zero-point motion. This is the rms force that the harmonic constants miss in them, as a share of the whole, at the first of 100, 300 and 600 K where it passes 40%. The test's supercell is smaller than the phonons', and has harmonic constants of its own. A large share need not shift an element's mean frequency much.

| T (K) | All atoms of S1 | Se | Br | Lu | Ta |
| --- | --- | --- | --- | --- | --- |
| 600 | 38% | 30% | 40% | 33% | 36% |

No bar covers anharmonicity beyond the quasi-harmonic level or the functional's error. With the force constants interpolated between the supercell's own wave vectors, S1 has imaginary modes down to 0.07i THz, which are left out of any sum that meets them. At q = (−1/24, 1/24, 1/8) in the conventional cell's reciprocal axes, interpolation gives 0.07i THz, and a supercell that holds that wave vector gives 0.12 THz. So that mode is an artefact of the interpolation. For Br in S1 40% of the rms force isn't harmonic at 600 K, so that element's motion is rough from there. No separate long-range electric term is added to the phonons, so the splitting of longitudinal from transverse optical modes is missing at Γ and rough near it. Values above room temperature assume that the phase survives.

## Thermal conductivity of the lattice of polymorph S1

The phonons here are calculated in the learned interatomic potential that was used for the structure search.

Phonons carry heat in two ways. Each mode travels as a particle until it is scattered, which gives κ = Σ c·v·v·τ/V from its heat capacity c, group velocity v and lifetime τ. Where branches lie closer together than their widths, heat also passes between them like a wave. That second part, the coherence, comes from the terms of the Green–Kubo formula that join two different branches at one wave vector, each weighted by a Lorentzian of their difference in frequency with the sum of their widths. It is negligible in simple crystals, but its share grows with temperature, and it can dominate in large or soft cells. Both need the modes' widths, and so the cubic part of the energy.

### Polymorph S1

The structure (27 atoms in the primitive cell) is at rest in the potential, and its harmonic constants come from a supercell of 1323 atoms.

#### How anharmonic it is

Six supercells were drawn at each temperature from the harmonic phonons' own distribution of displacements, with zero-point motion and without modes under 0.3 THz. The measure is the rms of the force that the harmonic constants miss, over the rms of the whole force. The test's supercell is smaller than the phonons', and has harmonic constants of its own. Perturbation theory is taken here to be rough where that passes 0.4.

| T (K) | All atoms | Se | Br | Lu | Ta |
| --- | --- | --- | --- | --- | --- |
| 100 | 0.159 | 0.125 | 0.158 | 0.155 | 0.169 |
| 300 | 0.283 | 0.223 | 0.293 | 0.272 | 0.274 |
| 600 | 0.384 | 0.300 | 0.404 | 0.329 | 0.357 |

#### Third-order force constants

Each atom of the primitive cell was moved by ±0.03 Å along each axis, together with each atom within 6.88 Å of it, in a supercell of 135 atoms. That took 45,108 supercells. From the force F on a third atom, Φ = −[F(+,+) − F(+,−) − F(−,+) + F(−,−)]/(4h²), where h is the step. The constants were kept for the 29,553 ordered sets of three atoms, the first in the primitive cell, that all lie within that range of one another. They should not depend on the order of the three, and averaging over the orders changed them by 0.57%. They should also sum to zero over any one atom, since moving the whole crystal costs nothing. The cut-off breaks that rule slightly, and restoring it changed them by 0.93%.

#### Widths

A mode decays into two others, or merges with one, at a rate given by the golden rule, and its width is that rate over 2π. The sum runs over a mesh of 216 wave vectors, of which 109 are distinct, with tetrahedra for the conservation of energy. Natural isotopes add a width that doesn't depend on temperature. Widths here are full widths in THz, and a lifetime is τ = 1/(2π × width). These are the optical modes at Γ. The rule fails for a mode that is wider than its frequency, and overstates the isotopes' width in a flat branch. No separate long-range electric term is added to the phonons, so the splitting of longitudinal from transverse optical modes is missing at Γ and rough near it.

| Mode | THz | Width at 100 K | 300 K | 600 K | From isotopes | Lifetime at 300 K (ps) |
| --- | --- | --- | --- | --- | --- | --- |
| 4 | 0.58 | 0.0051 | 0.0159 | 0.0319 | 0.0000 | 10.0 |
| 5 | 0.66 | 0.0076 | 0.0238 | 0.0479 | 0.0000 | 6.68 |
| 6 | 0.68 | 0.0064 | 0.0198 | 0.0398 | 0.0000 | 8.02 |
| 7 | 0.77 | 0.0058 | 0.0183 | 0.0367 | 0.0000 | 8.70 |
| 8 | 0.95 | 0.0104 | 0.0326 | 0.0655 | 0.0000 | 4.88 |
| 9 | 1.00 | 0.0118 | 0.0372 | 0.0748 | 0.0001 | 4.27 |
| 10 | 1.14 | 0.0118 | 0.0378 | 0.0760 | 0.0002 | 4.20 |
| 11 | 1.17 | 0.0157 | 0.0498 | 0.1001 | 0.0001 | 3.19 |
| 12 | 1.29 | 0.0154 | 0.0483 | 0.0970 | 0.0004 | 3.27 |
| 13 | 1.31 | 0.0144 | 0.0452 | 0.0908 | 0.0006 | 3.47 |
| 14 | 1.42 | 0.0186 | 0.0593 | 0.1194 | 0.0005 | 2.66 |
| 15 | 1.44 | 0.0167 | 0.0531 | 0.1069 | 0.0006 | 2.96 |
| 16 | 1.46 | 0.0156 | 0.0489 | 0.0983 | 0.0004 | 3.23 |
| 17 | 1.50 | 0.0191 | 0.0597 | 0.1199 | 0.0000 | 2.67 |
| 18 | 1.61 | 0.0205 | 0.0638 | 0.1281 | 0.0003 | 2.48 |
| 19 | 1.65 | 0.0185 | 0.0581 | 0.1168 | 0.0007 | 2.71 |
| 20 | 1.73 | 0.0249 | 0.0784 | 0.1577 | 0.0007 | 2.01 |
| 21 | 1.81 | 0.0184 | 0.0572 | 0.1147 | 0.0011 | 2.73 |
| 22 | 1.88 | 0.0258 | 0.0794 | 0.1593 | 0.0000 | 2.00 |
| 23 | 1.95 | 0.0259 | 0.0846 | 0.1709 | 0.0004 | 1.87 |
| 24 | 2.07 | 0.0183 | 0.0564 | 0.1131 | 0.0010 | 2.77 |
| 25 | 2.08 | 0.0167 | 0.0520 | 0.1044 | 0.0002 | 3.05 |
| 26 | 2.20 | 0.0213 | 0.0665 | 0.1336 | 0.0004 | 2.38 |
| 27 | 2.27 | 0.0268 | 0.0860 | 0.1733 | 0.0010 | 1.83 |
| 28 | 2.30 | 0.0364 | 0.1205 | 0.2436 | 0.0007 | 1.31 |
| 29 | 2.33 | 0.0209 | 0.0664 | 0.1336 | 0.0006 | 2.38 |
| 30 | 2.42 | 0.0298 | 0.0902 | 0.1805 | 0.0018 | 1.73 |
| 31 | 2.47 | 0.0221 | 0.0684 | 0.1372 | 0.0015 | 2.28 |
| 32 | 2.49 | 0.0250 | 0.0784 | 0.1577 | 0.0048 | 1.91 |
| 33 | 2.56 | 0.0206 | 0.0646 | 0.1299 | 0.0009 | 2.43 |
| 34 | 2.61 | 0.0269 | 0.0826 | 0.1657 | 0.0009 | 1.91 |
| 35 | 2.65 | 0.0240 | 0.0734 | 0.1471 | 0.0012 | 2.13 |
| 36 | 2.70 | 0.0195 | 0.0634 | 0.1279 | 0.0020 | 2.44 |
| 37 | 2.75 | 0.0299 | 0.0915 | 0.1834 | 0.0020 | 1.70 |
| 38 | 2.89 | 0.0127 | 0.0385 | 0.0772 | 0.0016 | 3.97 |
| 39 | 3.05 | 0.0242 | 0.0730 | 0.1462 | 0.0005 | 2.16 |
| 40 | 3.06 | 0.0252 | 0.0768 | 0.1540 | 0.0056 | 1.93 |
| 41 | 3.20 | 0.0178 | 0.0543 | 0.1088 | 0.0034 | 2.76 |
| 42 | 3.28 | 0.0191 | 0.0573 | 0.1148 | 0.0039 | 2.60 |
| 43 | 3.31 | 0.0174 | 0.0578 | 0.1171 | 0.0062 | 2.49 |
| 44 | 3.34 | 0.0227 | 0.0731 | 0.1475 | 0.0018 | 2.13 |
| 45 | 3.36 | 0.0227 | 0.0695 | 0.1394 | 0.0070 | 2.08 |
| 46 | 3.41 | 0.0181 | 0.0550 | 0.1102 | 0.0038 | 2.71 |
| 47 | 3.42 | 0.0217 | 0.0653 | 0.1307 | 0.0033 | 2.32 |
| 48 | 3.47 | 0.0211 | 0.0632 | 0.1264 | 0.0026 | 2.42 |
| 49 | 3.51 | 0.0188 | 0.0557 | 0.1114 | 0.0001 | 2.85 |
| 50 | 3.62 | 0.0375 | 0.1188 | 0.2391 | 0.0071 | 1.26 |
| 51 | 3.79 | 0.0453 | 0.1345 | 0.2688 | 0.0002 | 1.18 |
| 52 | 3.82 | 0.0227 | 0.0723 | 0.1456 | 0.0031 | 2.11 |
| 53 | 3.88 | 0.0217 | 0.0666 | 0.1338 | 0.0138 | 1.98 |
| 54 | 3.89 | 0.0249 | 0.0786 | 0.1584 | 0.0057 | 1.89 |
| 55 | 4.11 | 0.0281 | 0.0883 | 0.1777 | 0.0092 | 1.63 |
| 56 | 4.40 | 0.0197 | 0.0657 | 0.1329 | 0.0421 | 1.48 |
| 57 | 4.48 | 0.0290 | 0.0863 | 0.1727 | 0.0081 | 1.69 |
| 58 | 4.57 | 0.0418 | 0.1225 | 0.2448 | 0.1112 | 0.681 |
| 59 | 4.64 | 0.0348 | 0.1041 | 0.2084 | 0.0068 | 1.44 |
| 60 | 4.78 | 0.0393 | 0.1181 | 0.2365 | 0.0177 | 1.17 |
| 61 | 4.90 | 0.0334 | 0.1033 | 0.2075 | 0.0026 | 1.50 |
| 62 | 4.99 | 0.0552 | 0.1552 | 0.3084 | 0.0313 | 0.853 |
| 63 | 5.09 | 0.0218 | 0.0643 | 0.1286 | 0.0078 | 2.21 |
| 64 | 5.19 | 0.0242 | 0.0688 | 0.1370 | 0.0102 | 2.01 |
| 65 | 5.53 | 0.0218 | 0.0617 | 0.1228 | 0.0036 | 2.44 |
| 66 | 5.61 | 0.0327 | 0.0914 | 0.1816 | 0.0033 | 1.68 |
| 67 | 6.49 | 0.0526 | 0.1406 | 0.2779 | 0.0175 | 1.01 |
| 68 | 6.61 | 0.0514 | 0.1355 | 0.2673 | 0.0235 | 1.00 |
| 69 | 6.63 | 0.0194 | 0.0527 | 0.1043 | 0.0108 | 2.51 |
| 70 | 6.72 | 0.0491 | 0.1295 | 0.2556 | 0.0418 | 0.929 |
| 71 | 6.97 | 0.0125 | 0.0338 | 0.0668 | 0.0030 | 4.33 |
| 72 | 7.24 | 0.0301 | 0.0779 | 0.1534 | 0.0033 | 1.96 |
| 73 | 7.40 | 0.0177 | 0.0465 | 0.0917 | 0.0039 | 3.16 |
| 74 | 7.45 | 0.0158 | 0.0415 | 0.0817 | 0.0054 | 3.40 |
| 75 | 7.63 | 0.0099 | 0.0259 | 0.0510 | 0.0202 | 3.45 |
| 76 | 7.74 | 0.0093 | 0.0248 | 0.0490 | 0.0135 | 4.16 |
| 77 | 7.78 | 0.0052 | 0.0139 | 0.0275 | 0.0170 | 5.14 |
| 78 | 7.92 | 0.0086 | 0.0227 | 0.0447 | 0.0106 | 4.79 |
| 79 | 7.93 | 0.0093 | 0.0234 | 0.0459 | 0.0120 | 4.50 |
| 80 | 8.01 | 0.0087 | 0.0221 | 0.0434 | 0.0058 | 5.71 |
| 81 | 8.05 | 0.0144 | 0.0362 | 0.0710 | 0.0099 | 3.45 |

Over the whole mesh at 300 K, with the branches numbered by frequency and the means weighted by heat capacity:

| Branch | Mean THz | Heat capacity (kJ/(m³ K)) | Mean speed (km/s) | Mean width (THz) | Particle conductivity (mW/(m K)) |
| --- | --- | --- | --- | --- | --- |
| 1 | 0.57 | 16.7 | 0.837 | 0.0244 | 52.6 |
| 2 | 0.63 | 16.7 | 0.803 | 0.0227 | 53.8 |
| 3 | 0.71 | 16.7 | 0.719 | 0.0238 | 37.1 |
| 4 | 0.77 | 16.8 | 0.659 | 0.0227 | 24.4 |
| 5 | 0.84 | 16.8 | 0.562 | 0.0254 | 20.2 |
| 6 | 0.91 | 16.8 | 0.498 | 0.0257 | 13.4 |
| 7 | 0.96 | 16.8 | 0.416 | 0.0277 | 7.4 |
| 8 | 1.03 | 16.8 | 0.338 | 0.0308 | 4.8 |
| 9 | 1.08 | 16.8 | 0.326 | 0.0331 | 3.8 |
| 10 | 1.14 | 16.7 | 0.228 | 0.0349 | 1.6 |
| 11 | 1.20 | 16.7 | 0.168 | 0.0425 | 0.7 |
| 12 | 1.25 | 16.7 | 0.171 | 0.0443 | 0.7 |
| 13 | 1.29 | 16.7 | 0.152 | 0.0470 | 0.5 |
| 14 | 1.36 | 16.7 | 0.182 | 0.0488 | 0.9 |
| 15 | 1.42 | 16.7 | 0.120 | 0.0491 | 0.3 |
| 16 | 1.46 | 16.7 | 0.169 | 0.0489 | 0.6 |
| 17 | 1.53 | 16.7 | 0.157 | 0.0617 | 0.4 |
| 18 | 1.59 | 16.7 | 0.176 | 0.0619 | 0.6 |
| 19 | 1.65 | 16.7 | 0.135 | 0.0715 | 0.3 |
| 20 | 1.71 | 16.7 | 0.134 | 0.0794 | 0.2 |
| 21 | 1.79 | 16.7 | 0.125 | 0.0742 | 0.2 |
| 22 | 1.85 | 16.7 | 0.156 | 0.0656 | 0.5 |
| 23 | 1.92 | 16.7 | 0.191 | 0.0647 | 0.6 |
| 24 | 2.03 | 16.7 | 0.208 | 0.0579 | 0.9 |
| 25 | 2.09 | 16.6 | 0.064 | 0.0656 | 0.1 |
| 26 | 2.18 | 16.6 | 0.154 | 0.0669 | 0.4 |
| 27 | 2.24 | 16.6 | 0.138 | 0.0715 | 0.3 |
| 28 | 2.29 | 16.6 | 0.131 | 0.0938 | 0.2 |
| 29 | 2.34 | 16.6 | 0.129 | 0.0777 | 0.2 |
| 30 | 2.40 | 16.6 | 0.142 | 0.0904 | 0.2 |
| 31 | 2.45 | 16.6 | 0.143 | 0.0789 | 0.3 |
| 32 | 2.49 | 16.6 | 0.081 | 0.0842 | 0.1 |
| 33 | 2.54 | 16.6 | 0.196 | 0.0741 | 0.6 |
| 34 | 2.59 | 16.6 | 0.202 | 0.0757 | 0.7 |
| 35 | 2.65 | 16.5 | 0.192 | 0.0806 | 0.5 |
| 36 | 2.72 | 16.5 | 0.067 | 0.0862 | 0.1 |
| 37 | 2.76 | 16.5 | 0.082 | 0.0862 | 0.1 |
| 38 | 2.91 | 16.5 | 0.077 | 0.0554 | 0.1 |
| 39 | 3.06 | 16.5 | 0.054 | 0.0798 | 0.0 |
| 40 | 3.09 | 16.5 | 0.107 | 0.0754 | 0.2 |
| 41 | 3.19 | 16.4 | 0.088 | 0.0699 | 0.1 |
| 42 | 3.25 | 16.4 | 0.101 | 0.0607 | 0.2 |
| 43 | 3.29 | 16.4 | 0.077 | 0.0622 | 0.1 |
| 44 | 3.32 | 16.4 | 0.067 | 0.0709 | 0.1 |
| 45 | 3.36 | 16.4 | 0.047 | 0.0719 | 0.0 |
| 46 | 3.40 | 16.4 | 0.106 | 0.0655 | 0.2 |
| 47 | 3.43 | 16.4 | 0.080 | 0.0668 | 0.1 |
| 48 | 3.45 | 16.4 | 0.087 | 0.0742 | 0.1 |
| 49 | 3.48 | 16.4 | 0.095 | 0.0656 | 0.1 |
| 50 | 3.60 | 16.3 | 0.144 | 0.1297 | 0.2 |
| 51 | 3.72 | 16.3 | 0.151 | 0.1312 | 0.2 |
| 52 | 3.84 | 16.3 | 0.082 | 0.1158 | 0.1 |
| 53 | 3.88 | 16.3 | 0.073 | 0.0692 | 0.1 |
| 54 | 4.00 | 16.2 | 0.311 | 0.0922 | 1.2 |
| 55 | 4.15 | 16.2 | 0.135 | 0.1114 | 0.2 |
| 56 | 4.40 | 16.1 | 0.079 | 0.1002 | 0.1 |
| 57 | 4.48 | 16.1 | 0.206 | 0.1115 | 0.6 |
| 58 | 4.55 | 16.1 | 0.146 | 0.1746 | 0.3 |
| 59 | 4.61 | 16.1 | 0.131 | 0.1967 | 0.2 |
| 60 | 4.75 | 16.0 | 0.162 | 0.1016 | 0.5 |
| 61 | 4.83 | 16.0 | 0.150 | 0.1656 | 0.4 |
| 62 | 5.02 | 15.9 | 0.089 | 0.1777 | 0.0 |
| 63 | 5.12 | 15.9 | 0.143 | 0.0815 | 0.3 |
| 64 | 5.21 | 15.9 | 0.193 | 0.0904 | 0.4 |
| 65 | 5.45 | 15.8 | 0.255 | 0.1248 | 0.5 |
| 66 | 5.63 | 15.7 | 0.231 | 0.0921 | 0.6 |
| 67 | 6.57 | 15.3 | 0.200 | 0.1233 | 0.4 |
| 68 | 6.64 | 15.3 | 0.153 | 0.1332 | 0.2 |
| 69 | 6.69 | 15.3 | 0.145 | 0.1640 | 0.2 |
| 70 | 6.79 | 15.2 | 0.277 | 0.1738 | 0.6 |
| 71 | 7.11 | 15.1 | 0.412 | 0.0500 | 4.2 |
| 72 | 7.38 | 15.0 | 0.371 | 0.0608 | 2.2 |
| 73 | 7.46 | 14.9 | 0.372 | 0.0647 | 2.4 |
| 74 | 7.56 | 14.9 | 0.291 | 0.0547 | 1.9 |
| 75 | 7.64 | 14.9 | 0.330 | 0.0581 | 2.2 |
| 76 | 7.70 | 14.8 | 0.327 | 0.0514 | 2.5 |
| 77 | 7.78 | 14.8 | 0.351 | 0.0423 | 3.3 |
| 78 | 7.91 | 14.7 | 0.301 | 0.0523 | 1.8 |
| 79 | 8.00 | 14.7 | 0.295 | 0.0389 | 2.6 |
| 80 | 8.10 | 14.6 | 0.423 | 0.0463 | 5.7 |
| 81 | 8.28 | 14.5 | 0.675 | 0.0398 | 11.4 |

The heat capacity comes to 1.31 MJ/(m³ K), and the last column to 0.279 W/(m K). The mean mode moves at 0.22 km/s and has a width of 0.076 THz, against a mean spacing between branches of 8.51/81 = 0.11 THz. Weighted by the particle conductivity, the median speed is 1.01 km/s, the median lifetime 7.7 ps and the median mean free path 8.0 nm.

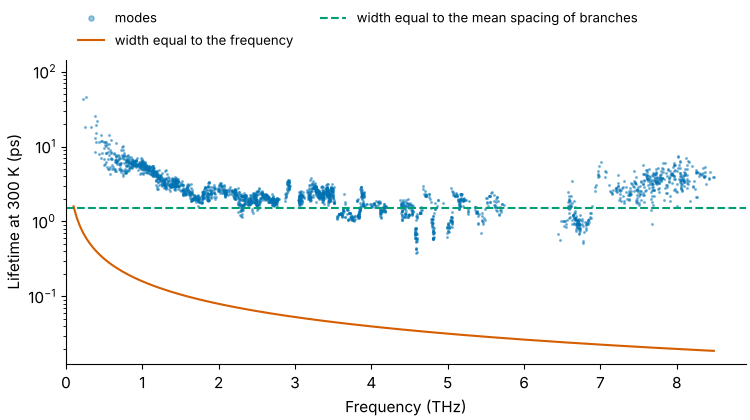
The lifetimes at 300 K of 2,500 modes of S1, picked at random from the mesh's distinct wave vectors. Modes below the dashed line overlap their neighbours, as do some above it where branches crowd. Below the solid line a mode would hardly oscillate, and none of those drawn lies there.

#### The conductivity

Conductivities are in W/(m K). x, y and z are the Cartesian axes in which the conventional cell's unit vectors are a = (1.000, 0.000, 0.000), b = (−0.018, 1.000, 0.000), c = (−0.171, −0.185, 0.968).

| T (K) | xx | yy | zz | yz | xz | xy | Mean as particles | Mean between branches | Mean in total | Width ÷ frequency, capped at 100%, mean by heat capacity |
| --- | --- | --- | --- | --- | --- | --- | --- | --- | --- | --- |
| 50 | 1.764 | 1.655 | 1.252 | 0.150 | 0.018 | 0.211 | 1.541 | 0.016 | 1.557 | 0.5% |
| 100 | 0.923 | 0.836 | 0.633 | 0.073 | 0.009 | 0.082 | 0.758 | 0.039 | 0.798 | 0.9% |
| 150 | 0.677 | 0.604 | 0.462 | 0.051 | 0.006 | 0.041 | 0.525 | 0.056 | 0.581 | 1.3% |
| 200 | 0.550 | 0.488 | 0.380 | 0.041 | 0.005 | 0.024 | 0.405 | 0.068 | 0.473 | 1.7% |
| 300 | 0.416 | 0.371 | 0.301 | 0.031 | 0.003 | 0.011 | 0.279 | 0.084 | 0.363 | 2.5% |
| 400 | 0.348 | 0.311 | 0.263 | 0.026 | 0.002 | 0.006 | 0.213 | 0.095 | 0.308 | 3.3% |
| 500 | 0.308 | 0.276 | 0.242 | 0.023 | 0.001 | 0.005 | 0.172 | 0.103 | 0.275 | 4.2% |
| 600 | 0.281 | 0.253 | 0.229 | 0.022 | 0.000 | 0.004 | 0.144 | 0.110 | 0.254 | 5.0% |
| 750 | 0.257 | 0.232 | 0.217 | 0.020 | −0.001 | 0.004 | 0.116 | 0.119 | 0.235 | 6.2% |
| 900 | 0.242 | 0.218 | 0.210 | 0.019 | −0.002 | 0.005 | 0.097 | 0.126 | 0.224 | 7.5% |

At 300 K the principal values are 0.289, 0.379 and 0.420, and the terms between branches give 23% of the mean. From 300 to 600 K the mean goes as T to the power −0.51, where particles with a classical heat capacity would give −1. The value at 50 K hangs on few modes, and is the least sure.

With the heat capacity C, the mean conductivity gives the diffusivity κ/C, which sets how fast a change of temperature spreads, and the effusivity √(κC), which sets how much heat a surface takes up.

| T (K) | κ (W/(m K)) | C (MJ/(m³ K)) | Diffusivity (mm²/s) | Effusivity (W √s/(m² K)) |
| --- | --- | --- | --- | --- |
| 100 | 0.798 | 1.04 | 0.767 | 910 |
| 300 | 0.363 | 1.31 | 0.277 | 690 |
| 600 | 0.254 | 1.35 | 0.189 | 590 |

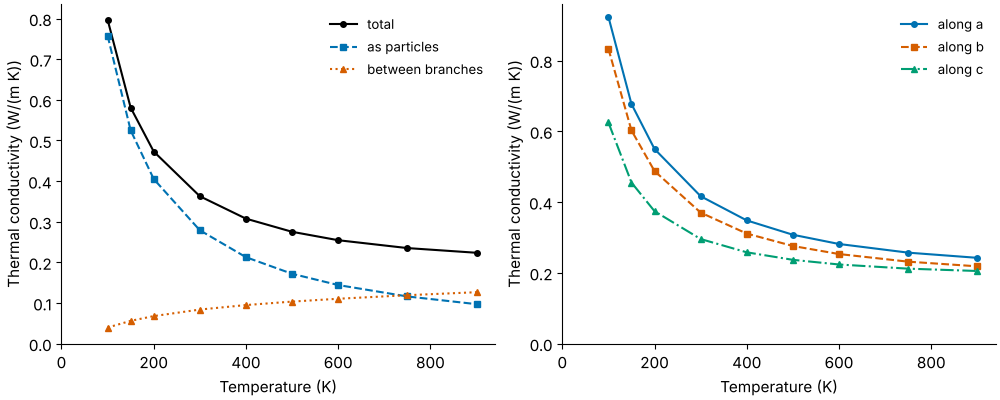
The lattice's thermal conductivity of S1, from the first run (on a mesh, with Lorentzian lines), as the mean over directions with its two parts (left), and in total along the conventional cell's axes (right).

#### Which phonons carry it

| Frequency (THz) | Particle conductivity at 300 K (mW/(m K)) |
| --- | --- |
| 0.00 to 0.43 | 75.6 |
| 0.43 to 0.85 | 116.4 |
| 0.85 to 1.28 | 28.5 |
| 1.28 to 1.70 | 3.7 |
| 1.70 to 2.13 | 2.5 |
| 2.13 to 2.55 | 1.9 |
| 2.55 to 2.98 | 1.7 |
| 2.98 to 3.40 | 0.9 |
| 3.40 to 3.83 | 0.8 |
| 3.83 to 4.25 | 1.5 |
| 4.25 to 4.68 | 1.2 |
| 4.68 to 5.11 | 1.0 |
| 5.11 to 5.53 | 1.0 |
| 5.53 to 5.96 | 0.6 |
| 5.96 to 6.38 | 0.0 |
| 6.38 to 6.81 | 1.2 |
| 6.81 to 7.23 | 4.4 |
| 7.23 to 7.66 | 8.2 |
| 7.66 to 8.08 | 13.2 |
| 8.08 to 8.51 | 14.6 |

| Mean free path up to (nm) | Share of the particle conductivity |
| --- | --- |
| 0.24 | 0.7% |
| 0.48 | 3.0% |
| 0.96 | 7.4% |
| 1.9 | 14.6% |
| 3.9 | 28.5% |
| 7.7 | 48.8% |
| 15 | 70.2% |
| 31 | 84.6% |
| 62 | 97.8% |

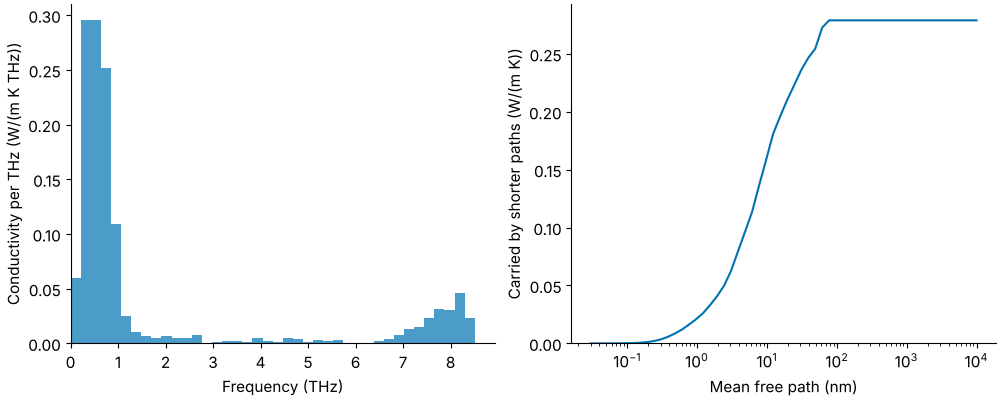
Which phonons of S1 carry the particle part of the conductivity at 300 K, by frequency (left) and accumulated over mean free path (right). Half of it comes from under 0.6 THz, and half from paths shorter than 8.0 nm.

Walls a distance L apart add a rate of about v/L to each mode. This is the mean conductivity with them, taking the terms between branches as unchanged, beside that of an isotopically pure crystal.

| T (K) | Large crystal | L = 10 nm | L = 30 nm | L = 100 nm | L = 1,000 nm | No isotopes |
| --- | --- | --- | --- | --- | --- | --- |
| 100 | 0.798 | 0.273 | 0.424 | 0.590 | 0.762 | 0.820 |
| 300 | 0.363 | 0.236 | 0.290 | 0.331 | 0.359 | 0.373 |
| 600 | 0.254 | 0.208 | 0.231 | 0.245 | 0.253 | 0.258 |

#### Convergence

At 300 K, as means over directions in W/(m K):

| Run | Wave vectors | Range of the constants (Å) | As particles | Between branches | Total |
| --- | --- | --- | --- | --- | --- |
| Main | 216 | 6.88 | 0.279 | 0.084 | 0.363 |
| Coarser mesh | 84 | 6.88 | 0.251 | 0.086 | 0.337 |
| Coarser mesh and shorter range | 84 | 5.61 | 0.252 | 0.086 | 0.338 |

The runs' differences give an error bar on the mean at 300 K. Where the finer mesh gives more, what a mesh misses is taken to go as its spacing.

| Source | Arithmetic | Change (W/(m K)) |
| --- | --- | --- |
| Mesh, carried on to an endless one | (0.363 − 0.337)/(∛(216/84) − 1) | 0.070 |
| Range of the constants | 0.338 − 0.337 | 0.001 |

The root of the sum of their squares is 0.070 W/(m K).

A finite mesh misses the longest sound waves, and relaxation times treat collisions that keep the crystal momentum as if they resisted the flow. Both tend to make the value too low, and leaving out four-phonon scattering and defects makes it too high.

### The polymorph's values

At 300 K the mean is 0.36 ± 0.07 W/(m K). That bar is the mean's alone, and covers the mesh and the range of the third-order constants, but those constants weren't tested against DFT for S1. It doesn't cover the harmonic supercell's size, four-phonon scattering, the shift of frequencies with temperature or defects, which may matter more.

At 300 K S1 conducts 0.416, 0.370 and 0.295 W/(m K) along its conventional axes a, b and c. Half of its particle part comes from mean free paths under 8.0 nm, and grains of 30 nm would bring the mean down to 0.290 W/(m K).

The formula for the coherence counts beating within one layer, chain or molecular unit as flow, even where no force joins that unit to the next. So it can overstate the conductivity across weak bonds, and with it the mean, which the bar doesn't cover. With the force constants interpolated between the supercell's own wave vectors, S1 has imaginary modes down to 0.07i THz, which are left out of any sum that meets them. At q = (−1/24, 1/24, 1/8) in the conventional cell's reciprocal axes, interpolation gives 0.07i THz, and a supercell that holds that wave vector gives 0.12 THz. So that mode is an artefact of the interpolation. For Br in S1 40% of the rms force isn't harmonic at 600 K, so that element's motion is rough from there. No separate long-range electric term is added to the phonons, so the splitting of longitudinal from transverse optical modes is missing at Γ and rough near it. The values are for a perfect crystal, and assume that the phase survives at each temperature.



Further known sources of error: the mesh of k-points or wave vectors.

## Powder patterns and thermal motion of polymorph S1

DFT here is VASP in r²SCAN+rVV10.

The phonons here are calculated in the learned interatomic potential that was used for the structure search.

A powder pattern is how a laboratory would recognise the phase. The lines' places follow from the cell by Bragg's law, λ = 2d sin θ, and their strengths from the structure factor F = Σ f·exp(−2π² g·U·g)·exp(2πi g·r), summed over the atoms. Here g is the reciprocal vector of length 1/d, r an atom's place, U its tensor of mean square displacements, and f its scattering strength. For X-rays f starts at the atomic number and falls with sin θ/λ, and for neutrons it's a fixed length, which doesn't grow with the atomic number. Both come from standard tables for neutral, natural atoms. The wavelength is set to λ = 1.5406 Å (copper Kα₁) throughout.

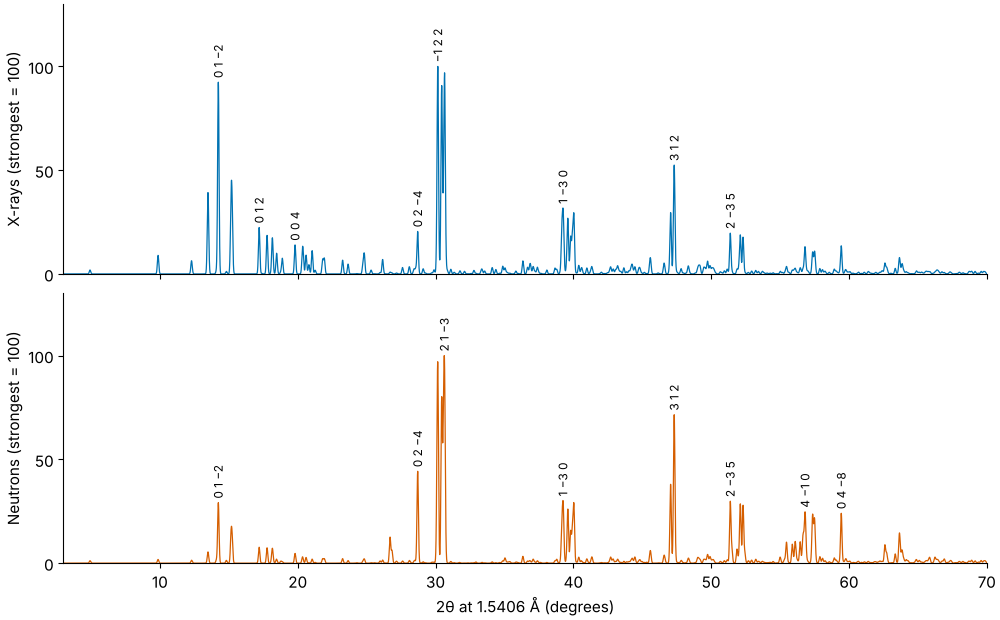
The calculated powder pattern of S1, for X-rays (top) and neutrons (bottom). Lines are given a full width of 0.12°, and some strong peaks are labelled, in the conventional cell of S1, by the reflection that adds the most at their top.

### Polymorph S1

DFT's static cell, in P1, has a = 6.598, b = 7.231 and c = 18.299 Å, with α = 100.4°, β = 99.9° and γ = 91.1°. The thermal strain comes from the learned potential's phonons in twelve strained cells. To first order it is the elastic compliance times Σ E·γ/V, where E is a mode's energy with its zero-point part, γ its Grüneisen tensor and V the volume. At 300 K that gives 1.14%, 1.34% and 1.20% along a, b and c. The cell then has a = 6.673, b = 7.329 and c = 18.519 Å, with α = 100.6°, β = 99.8° and γ = 91.2°, which is 3.7% larger in volume. The fractional coordinates are left as DFT's.

#### Thermal motion

An atom of mass m has U = Σ E·e·e*/(m·ω²), averaged over the mesh's wave vectors and summed over the branches, where E is a mode's energy with its zero-point part and e the atom's part of its eigenvector. These come from the learned potential's harmonic phonons, on a mesh of 12×12×4. A finite mesh misses a little of the longest waves' motion. At 300 K the distinct sites have the following, in Å², with B = 8π²U for the mean.

| Element and Wyckoff letter | x | y | z | Least U | Middle | Greatest | Mean U | B |
| --- | --- | --- | --- | --- | --- | --- | --- | --- |
| Se a | 0.0632 | 0.5627 | 0.0780 | 0.0165 | 0.0181 | 0.0191 | 0.0179 | 1.41 |
| Br a | 0.6553 | 0.0501 | 0.9478 | 0.0175 | 0.0332 | 0.0431 | 0.0313 | 2.47 |
| Br a | 0.8504 | 0.8180 | 0.3288 | 0.0180 | 0.0203 | 0.0336 | 0.0239 | 1.89 |
| Br a | 0.6319 | 0.8425 | 0.5977 | 0.0199 | 0.0331 | 0.0368 | 0.0299 | 2.36 |
| Br a | 0.5642 | 0.7210 | 0.7707 | 0.0174 | 0.0204 | 0.0288 | 0.0222 | 1.75 |
| Br a | 0.0613 | 0.5383 | 0.6814 | 0.0203 | 0.0306 | 0.0373 | 0.0294 | 2.32 |
| Br a | 0.9984 | 0.2889 | 0.3278 | 0.0188 | 0.0373 | 0.0381 | 0.0314 | 2.48 |
| Br a | 0.8541 | 0.5571 | 0.9576 | 0.0185 | 0.0341 | 0.0351 | 0.0293 | 2.31 |
| Br a | 0.9251 | 0.9221 | 0.1312 | 0.0176 | 0.0209 | 0.0343 | 0.0243 | 1.92 |
| Br a | 0.4901 | 0.3657 | 0.6004 | 0.0201 | 0.0318 | 0.0412 | 0.0310 | 2.45 |
| Br a | 0.9320 | 0.1615 | 0.5022 | 0.0184 | 0.0329 | 0.0422 | 0.0312 | 2.46 |
| Br a | 0.7206 | 0.1945 | 0.7767 | 0.0198 | 0.0303 | 0.0368 | 0.0290 | 2.29 |
| Br a | 0.3711 | 0.7543 | 0.0462 | 0.0169 | 0.0200 | 0.0355 | 0.0241 | 1.91 |
| Br a | 0.1229 | 0.6777 | 0.5096 | 0.0184 | 0.0341 | 0.0422 | 0.0316 | 2.49 |
| Br a | 0.4938 | 0.1265 | 0.2388 | 0.0176 | 0.0198 | 0.0347 | 0.0240 | 1.90 |
| Br a | 0.1999 | 0.2623 | 0.0455 | 0.0175 | 0.0304 | 0.0362 | 0.0280 | 2.21 |
| Br a | 0.4252 | 0.9868 | 0.4089 | 0.0189 | 0.0357 | 0.0369 | 0.0305 | 2.41 |
| Br a | 0.2932 | 0.3671 | 0.8574 | 0.0200 | 0.0314 | 0.0433 | 0.0316 | 2.50 |
| Br a | 0.3002 | 0.6026 | 0.2255 | 0.0182 | 0.0219 | 0.0317 | 0.0239 | 1.89 |
| Br a | 0.1464 | 0.8905 | 0.8587 | 0.0194 | 0.0319 | 0.0354 | 0.0289 | 2.28 |
| Br a | 0.2182 | 0.0113 | 0.6867 | 0.0167 | 0.0201 | 0.0292 | 0.0220 | 1.74 |
| Br a | 0.7690 | 0.4278 | 0.1365 | 0.0168 | 0.0188 | 0.0358 | 0.0238 | 1.88 |
| Br a | 0.5699 | 0.4672 | 0.4110 | 0.0181 | 0.0319 | 0.0414 | 0.0305 | 2.41 |
| Lu a | 0.6202 | 0.7777 | 0.1880 | 0.0175 | 0.0181 | 0.0246 | 0.0201 | 1.58 |
| Ta a | 0.3430 | 0.6670 | 0.6288 | 0.0168 | 0.0200 | 0.0217 | 0.0195 | 1.54 |
| Ta a | 0.4375 | 0.0646 | 0.8284 | 0.0165 | 0.0194 | 0.0213 | 0.0191 | 1.50 |
| Ta a | 0.7166 | 0.1657 | 0.3812 | 0.0167 | 0.0183 | 0.0207 | 0.0186 | 1.47 |

| T (K) | Mean U of Se | Mean U of Br | Mean U of Lu | Mean U of Ta |
| --- | --- | --- | --- | --- |
| 0 | 0.0019 | 0.0028 | 0.0016 | 0.0014 |
| 100 | 0.0064 | 0.0097 | 0.0069 | 0.0065 |
| 200 | 0.0121 | 0.0187 | 0.0134 | 0.0128 |
| 300 | 0.0179 | 0.0278 | 0.0201 | 0.0190 |
| 400 | 0.0238 | 0.0370 | 0.0267 | 0.0253 |
| 600 | 0.0355 | 0.0554 | 0.0400 | 0.0380 |
| 900 | 0.0532 | 0.0830 | 0.0600 | 0.0569 |

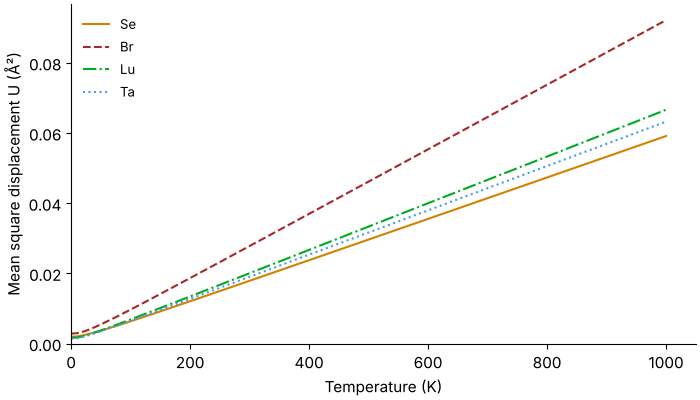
The harmonic mean square displacement along one direction in S1, averaged over directions and over each element's atoms. What remains at 0 K is zero-point motion.

#### The strongest X-ray line, worked through

For 0 1 −2, d = 6.2150 Å, so 2θ = 14.24° and sin θ/λ = 0.0805 per Å. Each element's sum is over its atoms in the calculated cell of 27, and holds their phases and thermal factors.

| Element | f (electrons) | Sum, real part | Imaginary part |
| --- | --- | --- | --- |
| Se | 32.27 | −0.825 | 0.549 |
| Br | 33.27 | −0.944 | 0.630 |
| Lu | 68.07 | −0.805 | 0.572 |
| Ta | 70.09 | −2.475 | 1.641 |

Adding f times each sum gives |F| = 345.1 electrons. The line's strength is |F|² times the number of equivalent reflections, 2, times the Lorentz and polarisation factor (1 + cos²2θ)/(sin²θ·cos θ) = 127.2. Neutrons have the same form without the factor 1 + cos²2θ.

#### Lines

From 2θ = 3.1° to 70°, 208 distinct reflections reach 1% of the strongest for X-rays or for neutrons. These are the 150 strongest. Reflections that overlap are listed apart.

| h k l | d (Å) | 2θ (°) | Equivalents | X-ray F (electrons) | X-ray strength (strongest = 100) | Neutron F (fm) | Neutron strength (strongest = 100) |
| --- | --- | --- | --- | --- | --- | --- | --- |
| 0 0 1 | 17.9151 | 4.93 | 2 | 17.0 | 2.1 | 3.0 | 1.5 |
| 0 0 2 | 8.9575 | 9.87 | 2 | 74.1 | 9.7 | 7.4 | 2.2 |
| 0 1 0 | 7.1933 | 12.29 | 2 | 77.5 | 6.8 | 7.9 | 1.6 |
| 1 0 0 | 6.5654 | 13.48 | 2 | 154.7 | 22.5 | 13.0 | 3.7 |
| 1 0 −1 | 6.5519 | 13.50 | 2 | 152.0 | 21.6 | 12.5 | 3.4 |
| 0 1 1 | 6.2755 | 14.10 | 2 | 41.0 | 1.4 | 9.5 | 1.8 |
| 0 1 −2 | 6.2150 | 14.24 | 2 | 345.1 | 100.0 | 43.2 | 36.7 |
| 1 0 1 | 5.8386 | 15.16 | 2 | 213.4 | 33.6 | 29.9 | 15.5 |
| 1 0 −2 | 5.8101 | 15.24 | 2 | 203.6 | 30.3 | 28.3 | 13.8 |
| 0 1 2 | 5.1510 | 17.20 | 2 | 206.0 | 24.2 | 26.7 | 9.7 |
| 1 −1 0 | 4.9860 | 17.77 | 2 | 194.1 | 20.1 | 27.1 | 9.3 |
| 1 1 −1 | 4.8812 | 18.16 | 2 | 186.4 | 17.7 | 25.2 | 7.7 |
| 1 −1 1 | 4.7996 | 18.47 | 2 | 142.9 | 10.1 | 11.2 | 1.5 |
| 1 1 −2 | 4.6959 | 18.88 | 2 | 131.2 | 8.1 | 8.5 | 0.8 |
| 0 0 4 | 4.4788 | 19.81 | 2 | 188.4 | 15.1 | 24.0 | 5.9 |
| −1 1 2 | 4.3623 | 20.34 | 2 | 155.7 | 9.8 | 18.5 | 3.3 |
| 1 −1 2 | 4.3508 | 20.40 | 2 | 129.4 | 6.7 | 9.4 | 0.9 |
| 1 1 1 | 4.3069 | 20.61 | 2 | 158.0 | 9.8 | 19.1 | 3.5 |
| 1 1 −3 | 4.2656 | 20.81 | 2 | 111.9 | 4.8 | 5.6 | 0.3 |
| 0 1 3 | 4.2176 | 21.05 | 2 | 179.6 | 12.1 | 16.4 | 2.4 |
| 0 1 −4 | 4.1747 | 21.27 | 2 | 72.6 | 1.9 | 7.2 | 0.5 |
| 1 0 3 | 4.0723 | 21.81 | 2 | 145.1 | 7.4 | 17.5 | 2.6 |
| 1 0 −4 | 4.0498 | 21.93 | 2 | 151.4 | 7.9 | 17.7 | 2.6 |
| 1 −1 3 | 3.8215 | 23.26 | 2 | 153.5 | 7.2 | 19.0 | 2.7 |
| 1 1 −4 | 3.7583 | 23.65 | 2 | 132.1 | 5.2 | 14.7 | 1.6 |
| 0 2 0 | 3.5966 | 24.73 | 2 | 137.7 | 5.1 | 13.0 | 1.1 |
| 0 0 5 | 3.5830 | 24.83 | 2 | 186.5 | 9.3 | 18.6 | 2.3 |
| 0 1 4 | 3.5141 | 25.32 | 2 | 88.4 | 2.0 | 6.4 | 0.3 |
| 0 2 1 | 3.4036 | 26.16 | 2 | 177.6 | 7.5 | 17.7 | 1.9 |
| −1 1 4 | 3.3370 | 26.69 | 2 | 45.7 | 0.5 | 35.7 | 7.4 |
| 2 0 −1 | 3.3357 | 26.70 | 2 | 43.7 | 0.4 | 38.0 | 8.3 |
| 1 1 3 | 3.3191 | 26.84 | 2 | 46.3 | 0.5 | 36.0 | 7.4 |
| 1 −2 0 | 3.2291 | 27.60 | 2 | 122.7 | 3.2 | 13.9 | 1.0 |
| 1 2 −1 | 3.1734 | 28.10 | 2 | 133.6 | 3.7 | 16.6 | 1.4 |
| 0 2 2 | 3.1378 | 28.42 | 2 | 92.1 | 1.7 | 7.6 | 0.3 |
| 1 −2 2 | 3.1219 | 28.57 | 2 | 109.4 | 2.4 | 11.1 | 0.6 |
| 0 2 −4 | 3.1075 | 28.70 | 2 | 335.5 | 22.1 | 105.4 | 55.8 |
| 1 2 −3 | 3.0659 | 29.10 | 2 | 118.7 | 2.7 | 12.8 | 0.8 |
| 2 −1 1 | 2.9653 | 30.11 | 2 | 250.3 | 11.1 | 86.6 | 34.4 |
| 0 1 −6 | 2.9644 | 30.12 | 2 | 130.8 | 3.0 | 13.3 | 0.8 |
| −1 2 2 | 2.9601 | 30.17 | 2 | 751.1 | 99.5 | 147.9 | 100.0 |
| 1 −2 3 | 2.9450 | 30.33 | 2 | 124.4 | 2.7 | 9.0 | 0.4 |
| 1 0 5 | 2.9337 | 30.45 | 2 | 749.6 | 97.2 | 147.9 | 98.4 |
| 1 2 1 | 2.9218 | 30.57 | 2 | 272.3 | 12.7 | 90.7 | 36.7 |
| 1 0 −6 | 2.9204 | 30.59 | 2 | 275.9 | 13.0 | 91.1 | 37.0 |
| 2 1 −3 | 2.9136 | 30.66 | 2 | 749.3 | 95.7 | 146.8 | 95.5 |
| 1 −1 5 | 2.9054 | 30.75 | 2 | 136.4 | 3.1 | 17.2 | 1.3 |
| 1 1 −6 | 2.8727 | 31.11 | 2 | 121.4 | 2.4 | 15.4 | 1.0 |
| 1 −2 4 | 2.7294 | 32.79 | 2 | 112.2 | 1.9 | 8.2 | 0.3 |
| 2 0 3 | 2.6826 | 33.37 | 2 | 120.3 | 2.1 | 11.3 | 0.5 |
| −2 1 4 | 2.6259 | 34.12 | 2 | 141.4 | 2.7 | 11.0 | 0.4 |
| 2 1 2 | 2.6068 | 34.38 | 2 | 132.0 | 2.3 | 9.1 | 0.3 |
| 0 1 −7 | 2.5705 | 34.88 | 2 | 175.9 | 4.0 | 19.1 | 1.3 |
| 0 0 7 | 2.5593 | 35.03 | 2 | 148.0 | 2.8 | 26.3 | 2.4 |
| 1 2 −6 | 2.4712 | 36.32 | 2 | 120.9 | 1.7 | 14.6 | 0.7 |
| −2 2 1 | 2.4702 | 36.34 | 2 | 200.1 | 4.7 | 31.5 | 3.2 |
| 2 0 4 | 2.4485 | 36.67 | 2 | 173.2 | 3.5 | 19.7 | 1.2 |
| 0 3 −1 | 2.4383 | 36.83 | 2 | 151.7 | 2.6 | 15.4 | 0.8 |
| 0 3 −2 | 2.4347 | 36.89 | 2 | 126.8 | 1.8 | 12.8 | 0.5 |
| 2 0 −6 | 2.4345 | 36.89 | 2 | 127.0 | 1.8 | 8.0 | 0.2 |
| 2 2 −1 | 2.4220 | 37.09 | 2 | 176.5 | 3.5 | 26.6 | 2.2 |
| −2 2 2 | 2.4036 | 37.38 | 2 | 173.7 | 3.3 | 20.8 | 1.3 |
| 2 2 0 | 2.3616 | 38.07 | 2 | 139.2 | 2.1 | 12.0 | 0.4 |
| 0 2 5 | 2.3268 | 38.67 | 2 | 170.4 | 3.0 | 22.2 | 1.4 |
| 0 3 1 | 2.3193 | 38.80 | 2 | 151.6 | 2.3 | 28.5 | 2.3 |
| 2 −2 3 | 2.2980 | 39.17 | 2 | 469.5 | 22.0 | 89.5 | 22.6 |
| 1 −3 0 | 2.2927 | 39.26 | 2 | 533.8 | 28.3 | 107.0 | 32.2 |
| 0 1 7 | 2.2783 | 39.52 | 2 | 181.8 | 3.2 | 24.6 | 1.7 |
| 1 −1 7 | 2.2740 | 39.60 | 2 | 532.2 | 27.6 | 107.2 | 31.8 |
| 1 3 −1 | 2.2629 | 39.80 | 2 | 435.5 | 18.3 | 82.5 | 18.7 |
| 1 1 −8 | 2.2560 | 39.93 | 2 | 431.3 | 17.8 | 82.0 | 18.4 |
| 2 2 −5 | 2.2502 | 40.04 | 2 | 558.1 | 29.6 | 112.6 | 34.4 |
| 2 −1 5 | 2.2313 | 40.39 | 2 | 198.3 | 3.7 | 34.1 | 3.1 |
| 2 1 −7 | 2.2007 | 40.98 | 2 | 182.8 | 3.0 | 30.2 | 2.4 |
| 3 0 −3 | 2.1840 | 41.31 | 2 | 159.5 | 2.3 | 26.9 | 1.9 |
| −2 2 4 | 2.1811 | 41.36 | 2 | 158.1 | 2.2 | 31.5 | 2.5 |
| 3 1 −2 | 2.1154 | 42.71 | 2 | 205.1 | 3.5 | 38.4 | 3.6 |
| −1 2 6 | 2.1065 | 42.90 | 2 | 162.5 | 2.2 | 24.7 | 1.5 |
| 3 1 −3 | 2.0987 | 43.07 | 2 | 153.9 | 1.9 | 20.3 | 1.0 |
| 0 3 3 | 2.0918 | 43.21 | 2 | 186.4 | 2.8 | 26.9 | 1.7 |
| 0 3 −6 | 2.0717 | 43.66 | 2 | 157.8 | 2.0 | 12.4 | 0.4 |
| 2 −1 6 | 2.0488 | 44.17 | 2 | 170.9 | 2.2 | 21.7 | 1.1 |
| 1 1 7 | 2.0443 | 44.27 | 2 | 167.6 | 2.1 | 27.3 | 1.7 |
| 2 0 6 | 2.0362 | 44.46 | 2 | 173.2 | 2.3 | 35.3 | 2.8 |
| 2 1 −8 | 2.0235 | 44.75 | 2 | 175.6 | 2.3 | 22.4 | 1.1 |
| 0 0 9 | 1.9906 | 45.53 | 2 | 184.2 | 2.4 | 26.9 | 1.6 |
| 3 1 −5 | 1.9886 | 45.58 | 2 | 205.8 | 3.0 | 40.8 | 3.6 |
| 2 −3 1 | 1.9872 | 45.61 | 2 | 205.6 | 3.0 | 36.9 | 2.9 |
| 2 3 −2 | 1.9491 | 46.56 | 2 | 170.9 | 2.0 | 23.4 | 1.1 |
| −1 3 4 | 1.9484 | 46.58 | 2 | 184.4 | 2.3 | 32.4 | 2.2 |
| 2 3 −3 | 1.9466 | 46.62 | 2 | 176.3 | 2.1 | 30.0 | 1.9 |
| −3 1 5 | 1.9296 | 47.06 | 2 | 661.0 | 28.9 | 150.2 | 46.2 |
| −1 2 7 | 1.9290 | 47.07 | 2 | 191.4 | 2.4 | 26.8 | 1.5 |
| 1 2 6 | 1.9217 | 47.26 | 2 | 185.8 | 2.3 | 25.2 | 1.3 |
| −2 3 2 | 1.9209 | 47.28 | 2 | 160.9 | 1.7 | 34.2 | 2.4 |
| 0 2 7 | 1.9200 | 47.31 | 2 | 625.0 | 25.5 | 144.6 | 42.4 |
| 3 1 2 | 1.9192 | 47.33 | 2 | 663.7 | 28.8 | 150.8 | 46.1 |
| −2 2 6 | 1.9166 | 47.40 | 2 | 176.9 | 2.0 | 25.7 | 1.3 |
| 2 1 6 | 1.8804 | 48.37 | 2 | 174.6 | 1.9 | 25.9 | 1.3 |
| 3 2 −4 | 1.8572 | 49.01 | 2 | 190.5 | 2.2 | 37.3 | 2.7 |
| −3 2 3 | 1.8542 | 49.09 | 2 | 217.8 | 2.9 | 32.1 | 2.0 |
| −1 1 9 | 1.8507 | 49.19 | 2 | 170.7 | 1.7 | 21.7 | 0.9 |
| 1 1 8 | 1.8506 | 49.19 | 2 | 180.5 | 1.9 | 24.2 | 1.1 |
| 3 0 4 | 1.8415 | 49.45 | 2 | 218.0 | 2.8 | 32.0 | 1.9 |
| 0 3 5 | 1.8378 | 49.56 | 2 | 198.3 | 2.3 | 30.1 | 1.7 |
| −1 3 5 | 1.8341 | 49.67 | 2 | 170.0 | 1.7 | 22.4 | 0.9 |
| 3 0 −7 | 1.8317 | 49.74 | 2 | 248.0 | 3.6 | 40.8 | 3.1 |
| 0 1 9 | 1.8311 | 49.76 | 2 | 197.5 | 2.3 | 30.3 | 1.7 |
| 3 2 0 | 1.8261 | 49.90 | 2 | 251.7 | 3.7 | 41.2 | 3.1 |
| 2 −3 5 | 1.7768 | 51.39 | 2 | 624.1 | 21.1 | 144.7 | 37.0 |
| 1 −4 2 | 1.7730 | 51.50 | 2 | 138.6 | 1.0 | 65.4 | 7.5 |
| 1 −2 9 | 1.7613 | 51.87 | 2 | 145.1 | 1.1 | 66.7 | 7.7 |
| 1 4 −3 | 1.7536 | 52.12 | 2 | 610.6 | 19.6 | 142.7 | 35.1 |
| 1 2 −10 | 1.7475 | 52.31 | 2 | 606.5 | 19.1 | 142.5 | 34.8 |
| 2 3 −7 | 1.7435 | 52.44 | 2 | 109.9 | 0.6 | 59.3 | 6.0 |
| 3 −2 4 | 1.7283 | 52.94 | 2 | 168.1 | 1.4 | 32.0 | 1.7 |
| 2 1 −10 | 1.7190 | 53.24 | 2 | 148.0 | 1.1 | 32.4 | 1.7 |
| −2 2 8 | 1.6685 | 54.99 | 2 | 56.3 | 0.1 | 35.4 | 2.0 |
| 2 2 6 | 1.6595 | 55.31 | 2 | 54.1 | 0.1 | 35.4 | 2.0 |
| −3 3 1 | 1.6554 | 55.46 | 2 | 204.2 | 1.9 | 84.8 | 11.2 |
| 3 −1 6 | 1.6439 | 55.88 | 2 | 207.9 | 1.9 | 86.0 | 11.4 |
| 0 4 3 | 1.6381 | 56.10 | 2 | 233.6 | 2.4 | 89.5 | 12.3 |
| −1 2 9 | 1.6347 | 56.23 | 2 | 135.6 | 0.8 | 35.9 | 2.0 |
| 0 0 11 | 1.6286 | 56.45 | 2 | 241.7 | 2.6 | 91.1 | 12.6 |
| 3 1 −9 | 1.6237 | 56.64 | 2 | 194.6 | 1.6 | 82.2 | 10.2 |
| 3 3 −2 | 1.6221 | 56.70 | 2 | 189.9 | 1.6 | 81.8 | 10.1 |
| 4 −1 0 | 1.6194 | 56.81 | 2 | 537.3 | 12.4 | 126.8 | 24.2 |
| −2 3 6 | 1.6180 | 56.86 | 2 | 184.2 | 1.5 | 74.9 | 8.4 |
| 2 1 8 | 1.6053 | 57.35 | 2 | 187.6 | 1.5 | 76.3 | 8.6 |
| −2 1 10 | 1.6050 | 57.36 | 2 | 468.9 | 9.3 | 113.2 | 19.0 |
| 4 1 −4 | 1.6024 | 57.46 | 2 | 142.0 | 0.8 | 69.3 | 7.1 |
| 2 3 4 | 1.6014 | 57.50 | 2 | 474.6 | 9.4 | 114.0 | 19.2 |
| 3 −3 3 | 1.5999 | 57.56 | 2 | 180.4 | 1.4 | 39.3 | 2.3 |
| −4 1 4 | 1.5918 | 57.88 | 2 | 224.6 | 2.1 | 48.6 | 3.4 |
| 2 4 −2 | 1.5867 | 58.09 | 2 | 154.2 | 1.0 | 35.1 | 1.8 |
| 4 0 2 | 1.5659 | 58.93 | 2 | 195.7 | 1.5 | 41.9 | 2.5 |
| 0 4 −8 | 1.5538 | 59.44 | 2 | 587.3 | 13.4 | 144.6 | 29.3 |
| −3 1 9 | 1.5456 | 59.79 | 2 | 183.7 | 1.3 | 38.3 | 2.0 |
| 4 −2 2 | 1.4826 | 62.60 | 2 | 388.2 | 5.2 | 89.0 | 10.3 |
| −2 4 4 | 1.4800 | 62.73 | 2 | 295.3 | 3.0 | 66.2 | 5.7 |
| 2 0 10 | 1.4668 | 63.36 | 2 | 293.7 | 2.9 | 66.1 | 5.6 |
| 2 4 2 | 1.4609 | 63.64 | 2 | 364.6 | 4.4 | 86.9 | 9.6 |
| 2 0 −12 | 1.4602 | 63.68 | 2 | 357.6 | 4.3 | 86.1 | 9.4 |
| −4 1 7 | 1.4585 | 63.76 | 2 | 167.0 | 0.9 | 42.3 | 2.3 |
| 4 2 −6 | 1.4568 | 63.84 | 2 | 310.0 | 3.2 | 66.1 | 5.5 |
| 4 1 3 | 1.4543 | 63.97 | 2 | 175.6 | 1.0 | 43.0 | 2.3 |
| 3 −3 6 | 1.4503 | 64.17 | 2 | 172.8 | 1.0 | 37.5 | 1.8 |
| 1 −5 4 | 1.4174 | 65.84 | 2 | 63.5 | 0.1 | 44.9 | 2.4 |
| 1 −3 11 | 1.4098 | 66.24 | 2 | 70.2 | 0.2 | 46.2 | 2.5 |
| 2 4 −9 | 1.3972 | 66.91 | 2 | 57.0 | 0.1 | 44.6 | 2.3 |

### Limits

As a test, six supercells were drawn from the harmonic phonons' own distribution of displacements, with zero-point motion. This is the rms force that the harmonic constants miss in them, as a share of the whole, at the first of 100, 300 and 600 K where it passes 40%. The test's supercell is smaller than the phonons', and has harmonic constants of its own. A large share need not shift an element's mean frequency much.

| T (K) | All atoms of S1 | Se | Br | Lu | Ta |
| --- | --- | --- | --- | --- | --- |
| 600 | 38% | 30% | 40% | 33% | 36% |

Texture, absorption, anomalous scattering and diffuse scattering are left out. With the force constants interpolated between the supercell's own wave vectors, S1 has imaginary modes down to 0.07i THz, which are left out of any sum that meets them. At q = (−1/24, 1/24, 1/8) in the conventional cell's reciprocal axes, interpolation gives 0.07i THz, and a supercell that holds that wave vector gives 0.12 THz. So that mode is an artefact of the interpolation. For Br in S1 40% of the rms force isn't harmonic at 600 K, so that element's motion is rough from there. No separate long-range electric term is added to the phonons, so the splitting of longitudinal from transverse optical modes is missing at Γ and rough near it.

## Local structure and the atoms' vibrations of polymorph S1

The phonons here are calculated in the learned interatomic potential that was used for the structure search.

Total scattering and X-ray absorption fine structure see distances between atoms, blurred by vibration. Neighbours tend to move together, so the blur is less than their separate motions would give. For two atoms joined by the unit vector d, the mean square relative displacement is σ² = d·U₁·d + d·U₂·d − 2⟨(d·u₁)(d·u₂)⟩, where U is an atom's own mean square displacement and the last term is summed over all the phonons with their phases.

### Polymorph S1

The phonons are the learned potential's, from a supercell of 1323 atoms and a mesh of 12×12×4 wave vectors. Distances are those of its static structure, with no thermal expansion.

#### Near contacts

Each row is a set of contacts that symmetry makes equal, in the first shell of its two elements. Two elements are listed if their shortest distance is within 1.25 times the larger of their nearest-neighbour distances. A shell ends at the widest gap in their distances that begins within 1.35 times the shortest. σ² is in Å². The last column is the share of the two atoms' separate motion at 300 K that their moving together removes.

| Pair | Length (Å) | In the primitive cell | σ² at 20 K | σ² at 100 K | σ² at 200 K | σ² at 300 K | σ² at 450 K | σ² at 600 K | Correlation |
| --- | --- | --- | --- | --- | --- | --- | --- | --- | --- |
| Se–Br | 2.360 | 1 | 0.0017 | 0.0019 | 0.0025 | 0.0033 | 0.0047 | 0.0062 | 91% |
| Se–Br | 2.364 | 1 | 0.0017 | 0.0019 | 0.0025 | 0.0034 | 0.0048 | 0.0062 | 91% |
| Se–Br | 2.580 | 1 | 0.0024 | 0.0031 | 0.0048 | 0.0068 | 0.0099 | 0.0131 | 80% |
| Se–Br | 2.600 | 1 | 0.0025 | 0.0032 | 0.0051 | 0.0073 | 0.0106 | 0.0140 | 79% |
| Se–Br | 2.827 | 1 | 0.0030 | 0.0042 | 0.0071 | 0.0102 | 0.0150 | 0.0199 | 75% |
| Se–Br | 2.828 | 1 | 0.0030 | 0.0042 | 0.0070 | 0.0101 | 0.0148 | 0.0197 | 73% |
| Lu–Br | 2.672 | 1 | 0.0018 | 0.0022 | 0.0034 | 0.0048 | 0.0070 | 0.0092 | 87% |
| Lu–Br | 2.673 | 1 | 0.0018 | 0.0022 | 0.0034 | 0.0048 | 0.0069 | 0.0091 | 87% |
| Lu–Br | 2.706 | 1 | 0.0019 | 0.0024 | 0.0038 | 0.0054 | 0.0079 | 0.0104 | 87% |
| Lu–Br | 2.706 | 1 | 0.0019 | 0.0024 | 0.0038 | 0.0054 | 0.0078 | 0.0103 | 86% |
| Lu–Br | 2.796 | 1 | 0.0023 | 0.0032 | 0.0054 | 0.0078 | 0.0116 | 0.0153 | 80% |
| Lu–Br | 2.804 | 1 | 0.0023 | 0.0033 | 0.0056 | 0.0081 | 0.0119 | 0.0158 | 80% |
| Ta–Br | 2.399 | 1 | 0.0012 | 0.0012 | 0.0016 | 0.0022 | 0.0030 | 0.0040 | 95% |
| Ta–Br | 2.399 | 1 | 0.0012 | 0.0012 | 0.0016 | 0.0022 | 0.0031 | 0.0040 | 95% |
| Ta–Br | 2.401 | 1 | 0.0012 | 0.0012 | 0.0016 | 0.0022 | 0.0030 | 0.0040 | 94% |
| Ta–Br | 2.408 | 1 | 0.0012 | 0.0013 | 0.0017 | 0.0022 | 0.0031 | 0.0041 | 94% |
| Ta–Br | 2.409 | 1 | 0.0012 | 0.0013 | 0.0017 | 0.0023 | 0.0032 | 0.0042 | 94% |
| Ta–Br | 2.412 | 1 | 0.0012 | 0.0013 | 0.0017 | 0.0023 | 0.0032 | 0.0042 | 94% |
| Ta–Br | 2.455 | 1 | 0.0013 | 0.0014 | 0.0019 | 0.0026 | 0.0037 | 0.0048 | 93% |
| Ta–Br | 2.458 | 1 | 0.0013 | 0.0014 | 0.0019 | 0.0026 | 0.0038 | 0.0049 | 94% |
| Ta–Br | 2.458 | 1 | 0.0013 | 0.0014 | 0.0019 | 0.0026 | 0.0037 | 0.0049 | 93% |
| Ta–Br | 2.461 | 1 | 0.0013 | 0.0014 | 0.0020 | 0.0027 | 0.0038 | 0.0050 | 93% |
| Ta–Br | 2.462 | 1 | 0.0013 | 0.0014 | 0.0020 | 0.0027 | 0.0038 | 0.0050 | 93% |
| Ta–Br | 2.463 | 1 | 0.0013 | 0.0014 | 0.0020 | 0.0027 | 0.0039 | 0.0051 | 93% |
| Ta–Br | 2.695 | 1 | 0.0020 | 0.0028 | 0.0047 | 0.0067 | 0.0099 | 0.0131 | 81% |
| Ta–Br | 2.705 | 1 | 0.0021 | 0.0029 | 0.0049 | 0.0070 | 0.0104 | 0.0137 | 81% |
| Ta–Br | 2.713 | 1 | 0.0021 | 0.0030 | 0.0049 | 0.0071 | 0.0105 | 0.0139 | 82% |
| Ta–Br | 2.715 | 1 | 0.0021 | 0.0029 | 0.0047 | 0.0068 | 0.0100 | 0.0133 | 82% |
| Ta–Br | 2.717 | 1 | 0.0021 | 0.0030 | 0.0050 | 0.0073 | 0.0107 | 0.0141 | 82% |
| Ta–Br | 2.737 | 1 | 0.0022 | 0.0030 | 0.0050 | 0.0073 | 0.0107 | 0.0142 | 80% |

Where a shell is narrow, a measurement sees its thermal σ² and the static variance of its lengths added together. By kind, and split at any gap of over 0.2 Å, these are:

| Pair | Contacts in the primitive cell | Mean length (Å) | Static variance (Å²) | Thermal σ² at 20 K (Å²) | At 300 K | Range of lengths (Å) | Range of σ² at 300 K |
| --- | --- | --- | --- | --- | --- | --- | --- |
| Se–Br from 2.36 Å | 2 | 2.362 | 0.0000 | 0.0017 | 0.0034 | 2.360 to 2.364 | 0.0033 to 0.0034 |
| Se–Br from 2.58 Å | 2 | 2.590 | 0.0001 | 0.0024 | 0.0070 | 2.580 to 2.600 | 0.0068 to 0.0073 |
| Se–Br from 2.83 Å | 2 | 2.827 | 0.0000 | 0.0030 | 0.0101 | 2.827 to 2.828 | 0.0101 to 0.0102 |
| Lu–Br | 6 | 2.726 | 0.0029 | 0.0020 | 0.0060 | 2.672 to 2.804 | 0.0048 to 0.0081 |
| Ta–Br from 2.40 Å | 12 | 2.432 | 0.0008 | 0.0012 | 0.0024 | 2.399 to 2.463 | 0.0022 to 0.0027 |
| Ta–Br from 2.69 Å | 6 | 2.714 | 0.0002 | 0.0021 | 0.0070 | 2.695 to 2.737 | 0.0067 to 0.0073 |

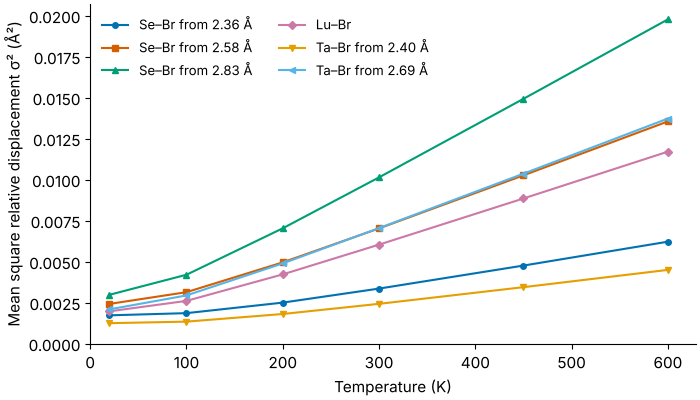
The mean σ² of each kind of near contact in S1. A stiff bond has a small value that rises slowly.

#### Pair distribution

Every pair within 13.5 Å adds a Gaussian of variance σ² at its distance. With ρᵢⱼ(r) the pairs of two elements per Å and per atom, each counted from both of its atoms, ρ the atoms per Å³ and w an element's weight, G(r) = Σ wᵢ·wⱼ·ρᵢⱼ(r)/(⟨w⟩²·r) − 4πr·ρ. Here ρ = 1/30.444. For X-rays w is taken as the atomic number, and for neutrons it is the natural element's scattering length in pymatgen's table. At 300 K, in 1/Å²:

| r (Å) | X-rays | neutrons |
| --- | --- | --- |
| 1.20 | −0.50 | −0.50 |
| 1.30 | −0.54 | −0.54 |
| 1.40 | −0.58 | −0.58 |
| 1.50 | −0.62 | −0.62 |
| 1.60 | −0.66 | −0.66 |
| 1.70 | −0.70 | −0.70 |
| 1.80 | −0.74 | −0.74 |
| 1.90 | −0.78 | −0.78 |
| 2.00 | −0.83 | −0.83 |
| 2.10 | −0.87 | −0.87 |
| 2.20 | −0.90 | −0.90 |
| 2.30 | −0.53 | −0.51 |
| 2.40 | 2.84 | 1.71 |
| 2.50 | 1.07 | 0.44 |
| 2.60 | 0.18 | −0.05 |
| 2.70 | 1.32 | 0.64 |
| 2.80 | 0.32 | −0.03 |
| 2.90 | −0.78 | −0.82 |
| 3.00 | −1.17 | −1.16 |
| 3.10 | −1.26 | −1.26 |
| 3.20 | −1.25 | −1.23 |
| 3.30 | −0.99 | −0.88 |
| 3.40 | −0.11 | 0.29 |
| 3.50 | 1.15 | 1.96 |
| 3.60 | 1.75 | 2.76 |
| 3.70 | 1.57 | 2.53 |
| 3.80 | 1.23 | 2.07 |
| 3.90 | 0.97 | 1.58 |
| 4.00 | 0.58 | 0.89 |
| 4.10 | −0.03 | 0.01 |
| 4.20 | −0.66 | −0.72 |
| 4.30 | −1.03 | −1.11 |
| 4.40 | −0.99 | −1.16 |
| 4.50 | −0.80 | −1.07 |
| 4.60 | −0.69 | −1.00 |
| 4.70 | −0.70 | −1.00 |
| 4.80 | −0.62 | −0.87 |
| 4.90 | −0.32 | −0.53 |
| 5.00 | −0.07 | −0.25 |
| 5.10 | 0.17 | 0.11 |
| 5.20 | −0.03 | 0.02 |
| 5.30 | −0.44 | −0.32 |
| 5.40 | −0.75 | −0.59 |
| 5.50 | −0.95 | −0.82 |
| 5.60 | −1.04 | −1.03 |
| 5.70 | −0.89 | −1.04 |
| 5.80 | −0.43 | −0.77 |
| 5.90 | 0.19 | −0.33 |
| 6.00 | 0.63 | 0.09 |
| 6.10 | 0.85 | 0.44 |
| 6.20 | 1.00 | 0.86 |
| 6.30 | 1.22 | 1.35 |
| 6.40 | 1.42 | 1.75 |
| 6.50 | 1.34 | 1.79 |
| 6.60 | 0.84 | 1.35 |
| 6.70 | 0.14 | 0.62 |
| 6.80 | −0.34 | 0.05 |
| 6.90 | −0.30 | −0.04 |
| 7.00 | 0.14 | 0.30 |
| 7.10 | 0.64 | 0.73 |
| 7.20 | 0.85 | 0.91 |
| 7.30 | 0.73 | 0.75 |
| 7.40 | 0.47 | 0.38 |
| 7.50 | 0.22 | −0.02 |
| 7.60 | 0.00 | −0.38 |
| 7.70 | −0.22 | −0.70 |
| 7.80 | −0.49 | −0.97 |
| 7.90 | −0.75 | −1.16 |
| 8.00 | −0.96 | −1.24 |

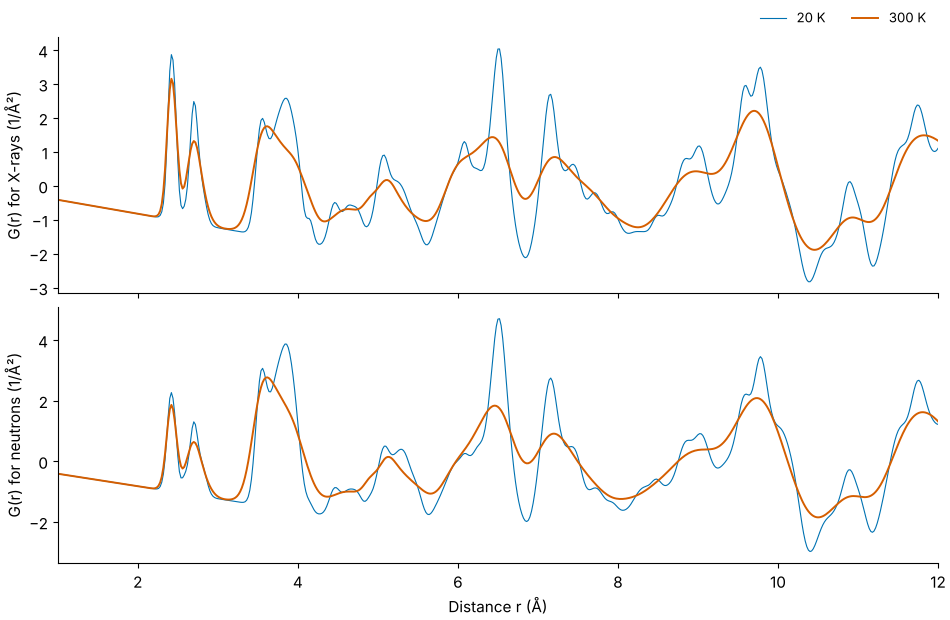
The reduced pair distribution function of S1 at 20 and 300 K, weighted for X-rays and for neutrons. The peaks' widths come from harmonic vibration alone, with no instrument's blur.

#### Kinetic energies and isotopes

An atom's kinetic energy K is half of its share of every mode's energy, and its mean force constant is its mass times its mean square angular frequency. K exceeds the classical 3kT/2 by an amount that, when hot, goes as the force constant over the mass, so among one element's sites the stiffest draws the heavy isotopes most. Modes too soft to count elsewhere are given their classical energy here. For a nominal isotope one unit heavier than the element's mean mass m, whether or not it has one, ln β = (K/kT − 3/2)/(m + 1), to first order in the mass. For the first site below at 300 K that is (41.609/25.852 − 1.5)/(78.97 + 1) = 1.37×10⁻³. Between two phases at equilibrium the difference of their 1000 ln β is the vibrational part of the fractionation, per thousand. In the heaviest elements the nucleus's size matters more.

| Element | Atoms | Nearest neighbour (Å) | K at 20 K (meV) | K at 300 K | K at 600 K | Force constant (N/m) | 1000 ln β at 300 K | At 600 K |
| --- | --- | --- | --- | --- | --- | --- | --- | --- |
| Se | 1 | 2.360 | 16.767 | 41.609 | 78.994 | 181 | 1.37 | 0.35 |
| Br | 1 | 2.409 | 11.151 | 40.312 | 78.335 | 99 | 0.73 | 0.19 |
| Br | 1 | 2.706 | 11.229 | 40.023 | 78.183 | 80 | 0.60 | 0.15 |
| Br | 1 | 2.458 | 10.922 | 40.157 | 78.254 | 89 | 0.66 | 0.17 |
| Br | 1 | 2.705 | 11.889 | 40.129 | 78.236 | 86 | 0.65 | 0.16 |
| Br | 1 | 2.462 | 10.904 | 40.140 | 78.245 | 88 | 0.65 | 0.16 |
| Br | 1 | 2.455 | 10.815 | 40.159 | 78.255 | 89 | 0.66 | 0.17 |
| Br | 1 | 2.364 | 9.878 | 39.924 | 78.136 | 74 | 0.55 | 0.14 |
| Br | 1 | 2.673 | 10.043 | 39.821 | 78.081 | 67 | 0.50 | 0.13 |
| Br | 1 | 2.399 | 11.308 | 40.358 | 78.358 | 102 | 0.76 | 0.19 |
| Br | 1 | 2.412 | 11.140 | 40.289 | 78.323 | 98 | 0.72 | 0.18 |
| Br | 1 | 2.463 | 10.876 | 40.133 | 78.242 | 87 | 0.65 | 0.16 |
| Br | 1 | 2.600 | 10.224 | 39.834 | 78.087 | 67 | 0.50 | 0.13 |
| Br | 1 | 2.408 | 11.146 | 40.311 | 78.334 | 99 | 0.73 | 0.19 |
| Br | 1 | 2.706 | 11.395 | 40.068 | 78.206 | 83 | 0.62 | 0.16 |
| Br | 1 | 2.360 | 9.996 | 39.945 | 78.146 | 75 | 0.56 | 0.14 |
| Br | 1 | 2.458 | 10.818 | 40.150 | 78.250 | 88 | 0.66 | 0.17 |
| Br | 1 | 2.399 | 11.274 | 40.353 | 78.356 | 102 | 0.75 | 0.19 |
| Br | 1 | 2.672 | 10.005 | 39.806 | 78.074 | 66 | 0.49 | 0.12 |
| Br | 1 | 2.461 | 10.938 | 40.153 | 78.252 | 89 | 0.66 | 0.17 |
| Br | 1 | 2.695 | 11.953 | 40.144 | 78.244 | 87 | 0.65 | 0.16 |
| Br | 1 | 2.580 | 10.376 | 39.869 | 78.106 | 70 | 0.52 | 0.13 |
| Br | 1 | 2.401 | 11.320 | 40.350 | 78.354 | 102 | 0.75 | 0.19 |
| Lu | 1 | 2.672 | 9.643 | 39.857 | 78.100 | 151 | 0.24 | 0.06 |
| Ta | 1 | 2.399 | 12.803 | 40.737 | 78.551 | 287 | 0.42 | 0.11 |
| Ta | 1 | 2.399 | 12.787 | 40.728 | 78.547 | 286 | 0.41 | 0.11 |
| Ta | 1 | 2.401 | 12.836 | 40.741 | 78.553 | 288 | 0.42 | 0.11 |

### Limits

As a test, six supercells were drawn from the harmonic phonons' own distribution of displacements, with zero-point motion. This is the rms force that the harmonic constants miss in them, as a share of the whole, at the first of 100, 300 and 600 K where it passes 40%. The test's supercell is smaller than the phonons', and has harmonic constants of its own. A large share need not shift an element's mean frequency much.

| T (K) | All atoms of S1 | Se | Br | Lu | Ta |
| --- | --- | --- | --- | --- | --- |
| 600 | 38% | 30% | 40% | 33% | 36% |

The motion is harmonic, so the peaks are symmetric. These values have no error bar of their own. With the force constants interpolated between the supercell's own wave vectors, S1 has imaginary modes down to 0.07i THz, which are left out of any sum that meets them. At q = (−1/24, 1/24, 1/8) in the conventional cell's reciprocal axes, interpolation gives 0.07i THz, and a supercell that holds that wave vector gives 0.12 THz. So that mode is an artefact of the interpolation. For Br in S1 40% of the rms force isn't harmonic at 600 K, so that element's motion is rough from there. No separate long-range electric term is added to the phonons, so the splitting of longitudinal from transverse optical modes is missing at Γ and rough near it.

## Optical properties of LuTa3SeBr22 in polymorph S1

It is one ordered structure, in space group P1.

#### Set-up

The cell has 27 atoms, and these vectors in Å, which fix the axes x, y and z and all fractional coordinates: a₁ = (6.5976, -0.0025, 0.0002); a₂ = (-0.1326, 7.2303, 0.0022); a₃ = (-3.1502, -3.3814, 17.7063). The ground state is that of r²SCAN+rVV10 in VASP, at 600 eV on a 4×3×2 mesh, with 224 valence electrons.

```
       N       E                     dE             d eps       ncg     rms          rms(c)
DAV:   1    -0.519552896977E+03   -0.51955E+03   -0.60797E+00  5020   0.182E+01    0.636E+01
DAV:   2    -0.518909309484E+03    0.64359E+00   -0.13571E+00  5308   0.692E+00    0.363E+01
DAV:   3    -0.519081523271E+03   -0.17221E+00   -0.48083E-01  4960   0.335E+00    0.759E+00
DAV:   4    -0.518901416668E+03    0.18011E+00   -0.18746E-01  4424   0.171E+00    0.708E-01
DAV:   5    -0.518909509283E+03   -0.80926E-02   -0.58521E-02  5264   0.947E-01    0.101E+00
DAV:   6    -0.518910037244E+03   -0.52796E-03   -0.92792E-03  4648   0.230E-01    0.241E-01
DAV:   7    -0.518910067098E+03   -0.29853E-04   -0.55096E-04  5960   0.110E-01    0.596E-02
DAV:   8    -0.518910099131E+03   -0.32034E-04   -0.89510E-05  4984   0.384E-02    0.541E-02
DAV:   9    -0.518910097038E+03    0.20934E-05   -0.10577E-05  2512   0.113E-02
   1 F= -.51891010E+03 E0= -.51891010E+03  d E =-.838847E-41
```

Its density was then held while many empty bands were found on other meshes. ε₂ is the sum of the squared dipoles of all the vertical transitions at each energy, integrated by tetrahedra, and ε₁ follows from it by the Kramers–Kronig relation. This treats electrons and holes as independent, so it has no excitons, no local fields and no transitions that need a phonon. These are the optical run's main settings.

```
ENCUT = 600
NBANDS = 352
ISMEAR = -5
SIGMA = 0.03
METAGGA = R2SCAN
LUSE_VDW = True
BPARAM = 11.95
CPARAM = 0.0093
ICHARG = 11
LOPTICS = True
OMEGAMAX = 120
NEDOS = 12001
CSHIFT = 1e-06
```

#### Convergence

On the 4×3×1 mesh VASP's real part begins with the static tensor:

```
  frequency dependent      REAL DIELECTRIC FUNCTION (independent particle, no local field effects) density-density
     E(ev)        X           Y           Z          XY          YZ          ZX
    0.000000    5.985359    5.700810    5.465518    0.292241   -0.216322   -0.168968
```

On the 5×4×2 mesh VASP's real part begins with the static tensor:

```
  frequency dependent      REAL DIELECTRIC FUNCTION (independent particle, no local field effects) density-density
     E(ev)        X           Y           Z          XY          YZ          ZX
    0.000000    5.942925    5.596649    5.395772    0.274817   -0.208526   -0.163923
```

| Mesh | Distinct points | Bands | Complete to (eV) | Least direct gap (eV) | ε₁(0) along x | Along y | Along z | Mean |
| --- | --- | --- | --- | --- | --- | --- | --- | --- |
| 4×3×1 | 7 | 352 | 24.33 | 2.184 | 5.985 | 5.701 | 5.465 | 5.717 |
| 5×4×2 | 22 | 352 | 24.42 | 2.166 | 5.943 | 5.597 | 5.396 | 5.645 |

A run is complete up to its top band's lowest level, measured from the valence top. VASP rounds the number of bands up to suit its processors, so two meshes can have unlike numbers. The finer mesh is the one used from here on. As a check, the static limit was also summed directly from the dipoles at the mesh's points, as ε = 1 + (8π e²/V) Σ w r²/ΔE, where r² is the squared dipole as a mean over x, y and z, with e² = 14.400 eV Å, V = 844.68 Å³ and w each point's weight with its spins. That gives 5.640, against 5.645 from VASP. Up to 22 eV, where both runs are complete, this sum is 5.594 on the coarser mesh and 5.589 on the finer. The table shows how this sum and the oscillator strengths build up with the transitions' energy.

| Up to (eV) | ε₁(0) so far | Electrons' worth of strength |
| --- | --- | --- |
| 3 | 1.803 | 3.69 |
| 4 | 3.027 | 12.51 |
| 5 | 3.349 | 16.32 |
| 6 | 3.631 | 21.58 |
| 7 | 3.873 | 27.84 |
| 8 | 4.132 | 36.74 |
| 9 | 4.366 | 47.11 |
| 10 | 4.618 | 61.07 |
| 12 | 5.018 | 90.43 |
| 14 | 5.301 | 119.34 |
| 16 | 5.444 | 138.82 |
| 18 | 5.520 | 152.02 |
| 20 | 5.563 | 161.42 |
| 22 | 5.589 | 168.45 |
| 24 | 5.604 | 173.31 |
| 26 | 5.612 | 176.47 |
| 28 | 5.615 | 177.63 |
| 30 | 5.615 | 177.83 |
| all | 5.640 | 200.29 |

A complete set of bands would give about the cell's 224 electrons, so 24 are missing, all in transitions above 24.42 eV. One electron's strength at the energy ΔE adds (4π e² ħ²/mV)/ΔE² = 1.63 eV²/ΔE² to the static permittivity. So the permittivity here is too low, by at most 24 × 1.63/24.42² = 0.06, and by less as far as those transitions lie higher.

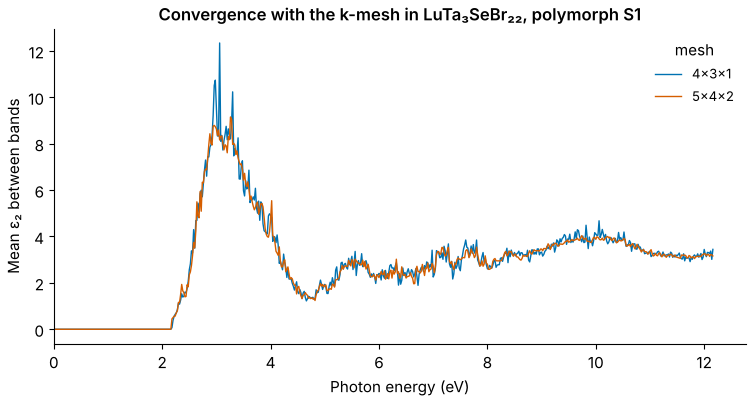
The mean ε₂ of transitions between bands on each k-mesh, as calculated, with no shift and no further smoothing.

#### The gap

The band edges were sought on the finer mesh and in a further run at the held density, at Γ and at the band edges' own points. These are VASP's levels in eV round the gap, where the edges and the least direct gap lie.

```
 k-point    13 :       0.2000    0.0000    0.5000
  band No.  band energies     occupation
    111      -0.1761      2.00000
    112      -0.1362      2.00000
    113       2.0529      0.00000
    114       2.3173      0.00000
 k-point     3 :       0.0000    0.5000   -0.5000
  band No.  band energies     occupation
    111      -0.2379      2.00000
    112      -0.1769      2.00000
    113       1.9971      0.00000
    114       2.3262      0.00000
 k-point     1 :       0.0000    0.0000    0.5000
  band No.  band energies     occupation
    111      -0.1926      2.00000
    112      -0.1454      2.00000
    113       2.0207      0.00000
    114       2.3374      0.00000
```

So r²SCAN+rVV10 has the valence top at (0.2, 0, 0.5) and the conduction bottom at (0, 0.5, -0.5), and its gap is 1.9971 − (-0.1362) = 2.133 eV. The least direct gap is 2.166 eV, at (0, 0, 0.5).

A semilocal functional tends to make gaps too narrow, so the levels were calculated again in the hybrid HSE06. A gap needs fewer k-points than a spectrum does. It was run at 500 eV on a 3×3×1 mesh, with the band edges' own points added at no weight where the mesh lacks them. r²SCAN was run first with the same settings and no rVV10, to give the starting orbitals and a gap to compare with.

```
 k-point     6 :       0.5000    0.5000   -0.5000
  band No.  band energies     occupation
    111      -0.1778      2.00000
    112      -0.1387      2.00000
    113       2.1203      0.00000
    114       2.3611      0.00000
 k-point     7 :       0.0000    0.5000   -0.5000
  band No.  band energies     occupation
    111      -0.2329      2.00000
    112      -0.1722      2.00000
    113       2.0075      0.00000
    114       2.3377      0.00000
```

Its gap is 2.0075 − (-0.1387) = 2.146 eV, and its least direct gap among these few points 2.180 eV. The hybrid then took these settings and cycles.

```
ENCUT = 500
NBANDS = 128
GGA = PE
LHFCALC = True
HFSCREEN = 0.20787
PRECFOCK = Fast
```

```
       N       E                     dE             d eps       ncg     rms          rms(c)
DAV:   1    -0.133585174957E+03   -0.13359E+03   -0.55514E+00  2584   0.324E+01    0.226E+02
DAV:   2    -0.133658559684E+03   -0.73385E-01   -0.92381E-01  2068   0.314E+00    0.188E+02
DAV:   3    -0.133642849295E+03    0.15710E-01   -0.71717E-02  2636   0.106E+00    0.161E+02
DAV:   4    -0.133640222241E+03    0.26271E-02   -0.19244E-02  2300   0.478E-01    0.128E+02
DAV:   5    -0.133638922065E+03    0.13002E-02   -0.49860E-03  2012   0.239E-01    0.101E+02
DAV:   6    -0.133638959691E+03   -0.37626E-04   -0.28132E-03  1508   0.160E-01    0.810E+01
DAV:   7    -0.133639501311E+03   -0.54162E-03   -0.14299E-03  1072   0.118E-01    0.656E+01
DAV:   8    -0.133639995144E+03   -0.49383E-03   -0.75079E-04  1040   0.978E-02    0.533E+01
DAV:   9    -0.133640383367E+03   -0.38822E-03   -0.47534E-04  1004   0.904E-02    0.429E+01
DAV:  10    -0.133640665711E+03   -0.28234E-03   -0.32938E-04   980   0.798E-02    0.337E+01
DAV:  11    -0.133640863847E+03   -0.19814E-03   -0.26668E-04   984   0.772E-02
   1 F= -.13364086E+03 E0= -.13364086E+03  d E =-.104274E-11
```

These are its levels at every point that was run.

```
 k-point     1 :       0.0000    0.0000    0.0000
  band No.  band energies     occupation
    111      -0.5999      2.00000
    112      -0.5489      2.00000
    113       2.2775      0.00000
    114       2.6240      0.00000
 k-point     2 :       0.3333    0.0000    0.0000
  band No.  band energies     occupation
    111      -0.5984      2.00000
    112      -0.5778      2.00000
    113       2.3616      0.00000
    114       2.6046      0.00000
 k-point     3 :       0.0000    0.3333    0.0000
  band No.  band energies     occupation
    111      -0.6169      2.00000
    112      -0.5998      2.00000
    113       2.2615      0.00000
    114       2.6081      0.00000
 k-point     4 :       0.3333    0.3333    0.0000
  band No.  band energies     occupation
    111      -0.6062      2.00000
    112      -0.5783      2.00000
    113       2.3439      0.00000
    114       2.6477      0.00000
 k-point     5 :      -0.3333    0.3333    0.0000
  band No.  band energies     occupation
    111      -0.6021      2.00000
    112      -0.5855      2.00000
    113       2.3475      0.00000
    114       2.6176      0.00000
 k-point     6 :       0.5000    0.5000   -0.5000
  band No.  band energies     occupation
    111      -0.6039      2.00000
    112      -0.5601      2.00000
    113       2.3713      0.00000
    114       2.6482      0.00000
 k-point     7 :       0.0000    0.5000   -0.5000
  band No.  band energies     occupation
    111      -0.6469      2.00000
    112      -0.6023      2.00000
    113       2.2512      0.00000
    114       2.6233      0.00000
```

The valence top lies at Γ and the conduction bottom at (0, 0.5, -0.5), so the gap is 2.2512 − (-0.5489) = 2.800 eV. Among these points the least direct gap is 2.826 eV, at Γ. At the same settings the hybrid thus changes the gap by +0.654 eV. Those settings, with no rVV10, a lower cutoff and fewer points, take the gap from r²SCAN+rVV10's 2.133 to 2.146 eV, which no error bar here covers. Against the gap of the spectrum's own bands, HSE06's lies 2.8001 − 2.1333 = 0.6668 eV higher. Moving all their empty levels up by that puts their least direct gap at 2.166 + 0.667 = 2.83 eV.

For an error bar both were run again on a 2×2×1 mesh. First r²SCAN, then HSE06:

```
 k-point     5 :       0.5000    0.5000   -0.5000
  band No.  band energies     occupation
    111      -0.1739      2.00000
    112      -0.1349      2.00000
    113       2.1213      0.00000
    114       2.3583      0.00000
 k-point     6 :       0.0000    0.5000   -0.5000
  band No.  band energies     occupation
    111      -0.2299      2.00000
    112      -0.1670      2.00000
    113       2.0085      0.00000
    114       2.3345      0.00000
```

```
 k-point     1 :       0.0000    0.0000    0.0000
  band No.  band energies     occupation
    111      -0.5978      2.00000
    112      -0.5490      2.00000
    113       2.2814      0.00000
    114       2.6233      0.00000
 k-point     6 :       0.0000    0.5000   -0.5000
  band No.  band energies     occupation
    111      -0.6441      2.00000
    112      -0.5994      2.00000
    113       2.2548      0.00000
    114       2.6213      0.00000
```

Here the gaps are 2.0085 − (-0.1349) = 2.143 eV and 2.2548 − (-0.5490) = 2.804 eV, so the hybrid's change is +0.660 eV. HSE06's gaps on the two meshes differ by |2.8001 − 2.8038| = 0.0037 eV.

Heavy atoms' orbitals make up part of the band edges, so r²SCAN was also run with spinors and spin–orbit coupling, self-consistently on a 2×2×1 mesh with the band edges' own points added. Without the coupling it gave edges that are already printed above. These are the edges with it, where each level holds one electron.

```
 k-point     1 :       0.0000    0.0000    0.0000
  band No.  band energies     occupation
    221      -0.0650      1.00000
    222      -0.0650      1.00000
    223      -0.0319      1.00000
    224      -0.0319      1.00000
    225       2.0214      0.00000
    226       2.0214      0.00000
    227       2.2624      0.00000
    228       2.2624      0.00000
 k-point     6 :       0.0000    0.5000   -0.5000
  band No.  band energies     occupation
    221      -0.1293      1.00000
    222      -0.1293      1.00000
    223      -0.1208      1.00000
    224      -0.1208      1.00000
    225       2.0063      0.00000
    226       2.0063      0.00000
    227       2.2619      0.00000
    228       2.2619      0.00000
```

The gap goes from 2.0085 − (-0.1349) = 2.143 eV to 2.0063 − (-0.0319) = 2.038 eV, a change of -0.105 eV. Added to HSE06's gap, that gives 2.69 eV. The spectrum below leaves the coupling out.

#### Which transitions are allowed

A transition's oscillator strength along an axis is f = ΔE |r|² / (ħ²/2m), with r the dipole between its two states, read from VASP's file WAVEDER. It is added up over degenerate levels, for one spin. ħ²/2m is 3.810 eV Å². Here and below, physical constants are CODATA's. V1 is the highest filled band and C1 the lowest empty one. Here a transition counts as allowed if f reaches 0.05 along some axis, as forbidden if it stays under 0.001, and as weak in between. These are the lowest at the points of the further run, among those from at most the 11 highest filled bands to at most the 7 lowest empty ones, with r²SCAN+rVV10's own energies.

At (0, 0, 0.5):

| ΔE (eV) | From | To | r² along x, y, z (Å²) | f along x | f along y | f along z | Kind |
| --- | --- | --- | --- | --- | --- | --- | --- |
| 2.166 | V1 (Br p 98%) | C1 (Br p 46% and Se p 45%) | 0.1233, 0.0791, 0.0196 | 0.0701 | 0.0450 | 0.0112 | allowed |
| 2.213 | V2 (Br p 97%) | C1 (Br p 46% and Se p 45%) | 0.0428, 0.0570, 0.0019 | 0.0249 | 0.0331 | 0.0011 | weak |
| 2.226 | V3 (Br p 98%) | C1 (Br p 46% and Se p 45%) | 0.0121, 0.0005, 0.0003 | 0.0071 | 0.0003 | 0.0002 | weak |
| 2.260 | V4 (Br p 98%) | C1 (Br p 46% and Se p 45%) | 0.0947, 0.0395, 0.0657 | 0.0561 | 0.0234 | 0.0389 | allowed |
| 2.273 | V5 (Br p 97%) | C1 (Br p 46% and Se p 45%) | 0.0626, 0.0005, 0.0394 | 0.0373 | 0.0003 | 0.0235 | weak |
| 2.297 | V6 (Br p 96%) | C1 (Br p 46% and Se p 45%) | 0.1512, 0.0210, 0.0160 | 0.0911 | 0.0127 | 0.0096 | allowed |
| 2.361 | V7 (Br p 96%) | C1 (Br p 46% and Se p 45%) | 0.0410, 0.0002, 0.0093 | 0.0254 | 0.0001 | 0.0058 | weak |
| 2.391 | V8 (Br p 98%) | C1 (Br p 46% and Se p 45%) | 0.0624, 0.0000, 0.0013 | 0.0392 | 0.0000 | 0.0008 | weak |
| 2.435 | V9 (Br p 96%) | C1 (Br p 46% and Se p 45%) | 0.0218, 0.0124, 0.0242 | 0.0139 | 0.0079 | 0.0155 | weak |
| 2.483 | V1 (Br p 98%) | C2 (Ta d 78% and Br p 18%) | 0.0012, 0.0121, 0.0002 | 0.0008 | 0.0079 | 0.0001 | weak |
| 2.489 | V10 (Br p 97%) | C1 (Br p 46% and Se p 45%) | 0.1287, 0.0721, 0.0054 | 0.0841 | 0.0471 | 0.0036 | allowed |
| 2.509 | V11 (Br p 98%) | C1 (Br p 46% and Se p 45%) | 0.0069, 0.0300, 0.0188 | 0.0045 | 0.0198 | 0.0124 | weak |

At (0.5, 0.5, -0.5):

| ΔE (eV) | From | To | r² along x, y, z (Å²) | f along x | f along y | f along z | Kind |
| --- | --- | --- | --- | --- | --- | --- | --- |
| 2.254 | V1 (Br p 99%) | C1 (Br p 47% and Se p 43%) | 0.0453, 0.0140, 0.0023 | 0.0268 | 0.0083 | 0.0014 | weak |
| 2.293 | V2 (Br p 99%) | C1 (Br p 47% and Se p 43%) | 0.0168, 0.0207, 0.0067 | 0.0101 | 0.0125 | 0.0040 | weak |
| 2.353 | V3 (Br p 99%) | C1 (Br p 47% and Se p 43%) | 0.0817, 0.0912, 0.0025 | 0.0505 | 0.0563 | 0.0015 | allowed |
| 2.381 | V4 (Br p 98%) | C1 (Br p 47% and Se p 43%) | 0.0935, 0.0230, 0.0080 | 0.0584 | 0.0144 | 0.0050 | allowed |
| 2.416 | V5 (Br p 98%) | C1 (Br p 47% and Se p 43%) | 0.0049, 0.0230, 0.0000 | 0.0031 | 0.0146 | 0.0000 | weak |
| 2.478 | V6 (Br p 97%) | C1 (Br p 47% and Se p 43%) | 0.0272, 0.0177, 0.0012 | 0.0177 | 0.0115 | 0.0008 | weak |
| 2.493 | V1 (Br p 99%) | C2 (Ta d 75% and Br p 18%) | 0.0002, 0.0018, 0.0413 | 0.0001 | 0.0012 | 0.0270 | weak |
| 2.511 | V1 (Br p 99%) | C3 (Ta d 76% and Br p 17%) | 0.0020, 0.0000, 0.0106 | 0.0013 | 0.0000 | 0.0070 | weak |
| 2.532 | V2 (Br p 99%) | C2 (Ta d 75% and Br p 18%) | 0.0020, 0.0067, 0.0122 | 0.0013 | 0.0044 | 0.0081 | weak |
| 2.548 | V7 (Br p 97%) | C1 (Br p 47% and Se p 43%) | 0.0997, 0.1334, 0.0019 | 0.0667 | 0.0892 | 0.0013 | allowed |
| 2.550 | V2 (Br p 99%) | C3 (Ta d 76% and Br p 17%) | 0.0286, 0.0046, 0.0314 | 0.0191 | 0.0031 | 0.0210 | weak |
| 2.583 | V1 (Br p 99%) | C4 (Ta d 71% and Br p 22%) | 0.0001, 0.0013, 0.0002 | 0.0001 | 0.0009 | 0.0001 | forbidden |

At (0, 0.5, -0.5):

| ΔE (eV) | From | To | r² along x, y, z (Å²) | f along x | f along y | f along z | Kind |
| --- | --- | --- | --- | --- | --- | --- | --- |
| 2.174 | V1 (Br p 99%) | C1 (Br p 46% and Se p 43%) | 0.0001, 0.0018, 0.0022 | 0.0001 | 0.0010 | 0.0013 | weak |
| 2.235 | V2 (Br p 99%) | C1 (Br p 46% and Se p 43%) | 0.0205, 0.0061, 0.0001 | 0.0120 | 0.0036 | 0.0001 | weak |
| 2.259 | V3 (Br p 98%) | C1 (Br p 46% and Se p 43%) | 0.0188, 0.0076, 0.0547 | 0.0112 | 0.0045 | 0.0324 | weak |
| 2.282 | V4 (Br p 98%) | C1 (Br p 46% and Se p 43%) | 0.0036, 0.0005, 0.0023 | 0.0022 | 0.0003 | 0.0014 | weak |
| 2.299 | V5 (Br p 98%) | C1 (Br p 46% and Se p 43%) | 0.0375, 0.0020, 0.0015 | 0.0226 | 0.0012 | 0.0009 | weak |
| 2.332 | V6 (Br p 97%) | C1 (Br p 46% and Se p 43%) | 0.0007, 0.0007, 0.0548 | 0.0004 | 0.0004 | 0.0335 | weak |
| 2.382 | V7 (Br p 97%) | C1 (Br p 46% and Se p 43%) | 0.2514, 0.0969, 0.0332 | 0.1571 | 0.0606 | 0.0208 | allowed |
| 2.410 | V8 (Br p 97%) | C1 (Br p 46% and Se p 43%) | 0.0546, 0.0039, 0.0685 | 0.0345 | 0.0025 | 0.0434 | weak |
| 2.449 | V9 (Br p 96%) | C1 (Br p 46% and Se p 43%) | 0.0981, 0.0317, 0.0000 | 0.0630 | 0.0204 | 0.0000 | allowed |
| 2.498 | V10 (Br p 97%) | C1 (Br p 46% and Se p 43%) | 0.0562, 0.0162, 0.0194 | 0.0368 | 0.0106 | 0.0127 | weak |
| 2.503 | V1 (Br p 99%) | C2 (Ta d 77% and Br p 19%) | 0.0054, 0.0212, 0.0009 | 0.0036 | 0.0139 | 0.0006 | weak |
| 2.519 | V11 (Br p 97%) | C1 (Br p 46% and Se p 43%) | 0.0399, 0.0106, 0.0941 | 0.0264 | 0.0070 | 0.0622 | allowed |

At Γ:

| ΔE (eV) | From | To | r² along x, y, z (Å²) | f along x | f along y | f along z | Kind |
| --- | --- | --- | --- | --- | --- | --- | --- |
| 2.193 | V1 (Br p 98%) | C1 (Br p 46% and Se p 45%) | 0.0207, 0.0299, 0.0143 | 0.0119 | 0.0172 | 0.0082 | weak |
| 2.229 | V2 (Br p 98%) | C1 (Br p 46% and Se p 45%) | 0.0000, 0.0263, 0.0024 | 0.0000 | 0.0154 | 0.0014 | weak |
| 2.241 | V3 (Br p 97%) | C1 (Br p 46% and Se p 45%) | 0.0082, 0.0248, 0.0001 | 0.0048 | 0.0146 | 0.0001 | weak |
| 2.248 | V4 (Br p 98%) | C1 (Br p 46% and Se p 45%) | 0.0363, 0.0169, 0.0124 | 0.0215 | 0.0100 | 0.0073 | weak |
| 2.263 | V5 (Br p 98%) | C1 (Br p 46% and Se p 45%) | 0.0302, 0.0099, 0.0412 | 0.0179 | 0.0059 | 0.0244 | weak |
| 2.281 | V6 (Br p 97%) | C1 (Br p 46% and Se p 45%) | 0.0006, 0.0005, 0.0000 | 0.0003 | 0.0003 | 0.0000 | forbidden |
| 2.318 | V7 (Br p 97%) | C1 (Br p 46% and Se p 45%) | 0.0104, 0.0042, 0.0146 | 0.0063 | 0.0026 | 0.0089 | weak |
| 2.354 | V8 (Br p 95%) | C1 (Br p 46% and Se p 45%) | 0.2537, 0.0274, 0.0375 | 0.1567 | 0.0169 | 0.0232 | allowed |
| 2.444 | V9 (Br p 94%) | C1 (Br p 46% and Se p 45%) | 0.0655, 0.0799, 0.0008 | 0.0420 | 0.0513 | 0.0005 | allowed |
| 2.455 | V10 (Br p 97%) | C1 (Br p 46% and Se p 45%) | 0.2344, 0.0703, 0.0507 | 0.1510 | 0.0453 | 0.0326 | allowed |
| 2.491 | V11 (Br p 95%) | C1 (Br p 46% and Se p 45%) | 0.3424, 0.0617, 0.0588 | 0.2239 | 0.0403 | 0.0384 | allowed |
| 2.505 | V1 (Br p 98%) | C2 (Ta d 78% and Br p 18%) | 0.0139, 0.0002, 0.0001 | 0.0091 | 0.0001 | 0.0000 | weak |

The lowest transition, at (0, 0, 0.5), goes from Br p 98% to Br p 46% and Se p 45%. It is allowed, with f = 0.070 along x.

#### The spectrum

These are rows of VASP's imaginary part, every 0.1 eV and then every 0.5, on the 5×4×2 mesh, from just under the gap, before any shift.

```
  frequency dependent IMAGINARY DIELECTRIC FUNCTION (independent particle, no local field effects) density-density
     E(ev)      X         Y         Z        XY        YZ        ZX
    1.900000    0.000000    0.000000    0.000000    0.000000    0.000000    0.000000
    2.000000    0.000000    0.000000    0.000000    0.000000    0.000000    0.000000
    2.100000    0.000000    0.000000    0.000000    0.000000    0.000000    0.000000
    2.200000    0.429910    0.409430    0.262129    0.372004   -0.293502   -0.293675
    2.300000    2.015258    0.925171    0.801537    1.084034   -0.525904   -0.879028
    2.400000    3.329800    0.915507    0.664923    1.410506   -0.488256   -1.063455
    2.500000    4.953123    1.304851    1.070854    1.400062   -0.372135   -0.556187
    2.600000    5.240759    3.588638    1.841575    1.240563   -1.199581   -0.761154
    2.700000   10.493445    4.878585    4.255925    2.751733   -1.558326   -1.587909
    2.800000    9.170430    6.938669    5.559746    3.493290   -1.765193   -1.506786
    2.900000    9.755491    8.191528    6.124125    2.659219   -1.042514   -0.943875
    3.000000    9.742024    8.273641    7.878615    2.257955   -1.208248   -0.971093
    3.100000    9.345410    8.173399    7.591355    1.168834   -1.150475   -0.763134
    3.200000    7.903833    7.774729    7.048117    0.038757   -0.760868    0.178843
    3.300000    8.084359    8.278274    7.517074    0.298048   -1.187387   -0.151910
    3.400000    7.993389    7.816976    6.121695   -0.821764   -0.965288    0.414300
    3.500000    6.751750    6.648178    5.413019   -0.671930   -0.420268    0.260044
    3.600000    6.675970    6.238063    5.401007   -0.202660   -0.265473   -0.082491
    3.700000    5.122293    5.755938    4.544447   -0.518868   -0.211541    0.101113
    3.800000    5.129221    5.919831    4.597931   -1.379333   -0.068631    0.478396
    3.900000    3.963331    4.629794    4.474515   -0.835251    0.016825    0.522639
    4.000000    5.096035    4.583539    4.489040    0.242546    0.130147   -0.124484
    4.100000    3.157031    3.207708    3.719794   -0.579679    0.330611    0.176372
    4.200000    2.418927    2.768232    2.898259   -0.777613    0.228464    0.565422
    4.300000    1.798086    2.510255    2.897061   -0.580531    0.249448    0.463570
    4.400000    1.637140    1.923653    2.978435   -0.260596    0.526951    0.257649
    4.500000    1.584552    1.782111    2.132087   -0.162943    0.191726    0.033594
    4.600000    1.184434    1.406764    1.890332   -0.223466    0.178166   -0.007114
    4.700000    0.790719    1.368327    1.722567   -0.304504    0.535454    0.089326
    4.800000    0.792756    1.396747    1.868991   -0.424267    0.595230    0.159868
    4.900000    1.382889    1.810008    2.520417   -0.636361    0.606829    0.543849
    5.000000    1.110908    1.971005    2.580603   -0.545613    0.979166    0.245119
    5.100000    1.010335    2.156449    2.250839   -0.456283    0.739696    0.048113
    5.200000    1.770455    2.439807    2.564182   -0.825798    0.337177    0.341291
    5.300000    1.559281    2.532034    3.316502   -0.486882    0.639755    0.289182
    5.400000    2.008831    2.713142    3.569083   -0.258733    0.445070    0.364670
    5.500000    2.262881    3.203581    3.675252   -0.369106    0.893599   -0.190598
    5.600000    2.718618    2.827256    2.998000    0.520582    0.076839   -0.154328
    5.700000    3.302668    2.856111    2.702614    0.592875    0.024389   -0.374205
    5.800000    3.206305    2.477535    2.611112    0.196115   -0.008777   -0.133881
    5.900000    2.655108    2.464759    2.080698    0.387047   -0.177434   -0.191950
    6.000000    2.333383    2.252992    1.944354    0.281222   -0.320559   -0.189500
    6.100000    2.609686    2.552277    2.562585    0.212969   -0.177479   -0.227506
    6.200000    2.350516    2.673339    2.538430    0.295402   -0.079751   -0.232216
    6.300000    2.375871    2.249923    2.683207    0.348094   -0.033010    0.082038
    6.400000    2.009444    2.194578    2.613082    0.479151   -0.085507   -0.278178
    6.500000    2.014189    2.144332    2.295066   -0.062884    0.075469    0.114289
    6.600000    2.296080    2.327340    2.253211   -0.030916    0.252748    0.028325
    6.700000    2.431662    2.915734    2.908535   -0.166452    0.129624    0.315254
    6.800000    2.633398    2.500687    3.538332   -0.303015    0.091998    0.010480
    6.900000    3.200910    2.576167    3.202546    0.493603    0.033575   -0.433192
    7.000000    2.728518    2.875286    2.666435    0.118213   -0.024844   -0.223235
    7.100000    3.019627    3.776609    3.269081   -0.066976   -0.336236   -0.146293
    7.200000    3.403211    3.583576    3.076085   -0.068707   -0.066639    0.016451
    7.300000    3.162512    2.402427    2.936874    0.195976   -0.118443    0.142946
    7.400000    2.509360    2.933435    3.150850   -0.480894    0.396011    0.249150
    7.500000    2.762568    2.874275    3.217187   -0.742171   -0.319918    0.658919
    7.600000    3.513099    3.622456    3.088714   -0.978916   -0.405266    0.645091
    7.700000    3.752441    3.665005    2.956130   -0.419223   -0.239736    0.092868
    7.800000    3.559008    4.468522    2.872717   -1.221782   -0.448558    0.399024
    7.900000    2.661914    3.108487    3.286674   -0.572904    0.180758    0.220674
    8.000000    2.813317    3.128943    2.691670   -0.378702   -0.568796    0.271893
    8.100000    2.842308    3.046948    2.986512   -0.169867    0.060376    0.218885
    8.200000    2.984879    2.946645    2.884397   -0.050210   -0.191881    0.188287
    8.300000    3.112030    2.921480    3.473115    0.000390   -0.092109    0.157768
    8.400000    3.256033    3.510910    3.532306   -0.063400    0.043148    0.044609
    8.500000    3.469825    3.273150    3.154748   -0.022424   -0.091470   -0.125342
    8.600000    3.098571    2.975366    2.948260    0.052120   -0.149716   -0.208718
    8.700000    3.296560    2.924803    3.261883    0.280333    0.102280    0.077519
    8.800000    3.475584    3.079247    3.285626    0.209674   -0.150227   -0.033047
    8.900000    3.452757    3.238311    3.431868    0.097054   -0.074147   -0.075286
    9.000000    3.683756    3.378772    3.341730    0.244639   -0.085945   -0.105461
    9.100000    3.527491    3.346639    3.677774    0.265517   -0.131687   -0.003823
    9.200000    3.695282    3.722083    3.664694    0.039136    0.194412   -0.200075
    9.300000    3.861234    3.400634    3.472410    0.099644    0.225916   -0.187502
    9.400000    3.790466    3.629088    3.606797    0.022858    0.001043   -0.024111
    9.500000    3.882946    3.625170    3.632632    0.100354    0.054657   -0.094646
    9.600000    3.951329    3.791230    3.754688    0.051333    0.121957   -0.105375
    9.700000    3.890292    3.799041    3.783979   -0.022577    0.024834   -0.162297
    9.800000    4.054490    3.864561    3.829367    0.150716   -0.048839   -0.075307
    9.900000    3.681100    3.812929    3.745976    0.242639   -0.047521   -0.038149
   10.000000    3.999051    3.915301    3.681030    0.001768   -0.123629   -0.104976
   10.100000    3.917086    3.806212    3.792722    0.103683   -0.222148   -0.018969
   10.200000    4.117023    3.884238    3.871774    0.194020   -0.162914    0.002096
   10.300000    3.789408    3.927342    3.679445    0.125737   -0.137768   -0.035788
   10.400000    3.810291    3.726396    3.621271   -0.059810   -0.159892    0.036629
   10.500000    3.848563    3.899781    3.836793   -0.064684   -0.364284    0.012191
   10.600000    3.598989    3.769936    3.593706   -0.032424   -0.244318   -0.006906
   10.700000    3.785386    3.531483    3.417855   -0.019016    0.000944   -0.116494
   10.800000    3.676935    3.459864    3.409164   -0.137483    0.034607    0.161694
   10.900000    3.450965    3.231222    3.400119   -0.088530   -0.006091    0.098941
   11.000000    3.494528    3.371572    3.253906   -0.138164    0.158488   -0.006779
   11.100000    3.310515    3.279156    3.330707   -0.190602    0.076297    0.108429
   11.200000    3.242729    3.104116    3.247747   -0.177375    0.158288    0.221123
   11.300000    3.027710    3.026434    3.268161   -0.224472    0.116119    0.056809
   11.400000    3.242441    3.119278    3.268849   -0.079310    0.161563    0.019537
   11.500000    3.062118    3.059342    3.184086    0.029098    0.079978   -0.015442
   11.600000    3.133159    3.243639    3.262006    0.146754    0.116922   -0.119358
   11.700000    3.121299    3.048256    3.042512    0.140380    0.066911   -0.088434
   11.800000    3.148007    3.185458    3.126394    0.189669    0.004445   -0.070726
   11.900000    2.996591    3.378933    3.095906    0.218954    0.050180   -0.064821
   12.000000    3.158262    3.468886    3.157191    0.231747   -0.141712   -0.110725
   12.100000    3.118334    3.201218    3.113895    0.143198   -0.066822   -0.003663
   12.500000    3.001477    3.185343    3.054574    0.100941   -0.074257   -0.010662
   13.000000    2.842134    2.913945    2.974841    0.014729   -0.026390    0.150109
   13.500000    2.593251    2.623281    2.789358   -0.052191   -0.032322    0.104327
   14.000000    2.350266    2.397029    2.427582   -0.067320    0.085332    0.093760
   14.500000    1.905485    1.823618    1.965989   -0.019215    0.115496    0.030816
   15.000000    1.739763    1.500192    1.599207   -0.063857    0.061822   -0.007184
   15.500000    1.433926    1.413242    1.361060    0.000892    0.054422   -0.030907
   16.000000    1.226053    1.231358    1.162388    0.012468    0.019953    0.002161
   16.500000    1.330356    1.447673    1.462280   -0.210855    0.112058   -0.000761
   17.000000    1.054106    0.966597    0.962966    0.078206   -0.020995   -0.051566
   17.500000    0.723731    0.747543    0.740778   -0.016744   -0.009516   -0.009134
   18.000000    0.676975    0.711725    0.711121   -0.004138   -0.003392    0.020240
   18.500000    0.821088    0.721196    0.657360    0.089163   -0.042708   -0.039370
   19.000000    0.591306    0.635020    0.641131   -0.006931   -0.010284   -0.015711
   19.500000    0.569978    0.616831    0.600248    0.001012   -0.000517   -0.011373
   20.000000    0.508238    0.516116    0.527254   -0.006769    0.002235    0.015524
   20.500000    0.488767    0.445436    0.477814   -0.016621    0.019219    0.005987
   21.000000    0.454738    0.414159    0.435704   -0.000774    0.028459    0.000029
   21.500000    0.398279    0.378777    0.382613   -0.010040    0.024955    0.000735
   22.000000    0.341890    0.327756    0.330299    0.001979    0.011021   -0.003242
   22.500000    0.285513    0.291600    0.296166   -0.011063    0.010423   -0.003191
   23.000000    0.261936    0.275416    0.269220   -0.002708    0.007139    0.006274
   23.500000    0.236208    0.245402    0.254778   -0.001420    0.007246    0.002754
   24.000000    0.213374    0.207934    0.215487    0.004938    0.000829    0.002059
```

Every transition under 30 eV was moved up by the 0.667 eV that brings the gap to HSE06's, with its dipole kept, and ε₁ was found again. That takes the mean static permittivity from 5.65 to 5.09, with principal values from 4.79 to 5.50.

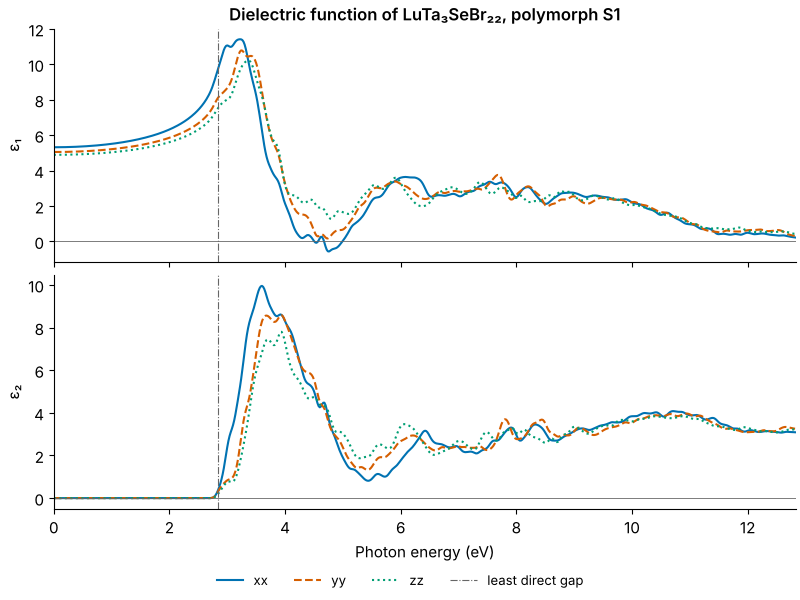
The real (top) and imaginary (bottom) diagonal parts of the dielectric tensor from independent transitions in r²SCAN+rVV10, moved up by 0.67 eV to HSE06's gap, smoothed by 0.05 eV.

The table gives the tensor that results, in the axes above, each value as a mean over 0.02 eV. The complex index is n + ik = √ε, the absorption coefficient is α = 4πk/λ, and the reflectance face on is |(√ε − 1)/(√ε + 1)|². In the table n, k and α are those of the mean of the tensor's diagonal, and R is the mean over its three principal polarisations.

| Energy (eV) | ε₁ xx | ε₁ yy | ε₁ zz | ε₁ xy | ε₁ xz | ε₁ yz | ε₂ xx | ε₂ yy | ε₂ zz | ε₂ xy | ε₂ xz | ε₂ yz | n | k | α (1/µm) | R (%) |
| --- | --- | --- | --- | --- | --- | --- | --- | --- | --- | --- | --- | --- | --- | --- | --- | --- |
| 0.0 | 5.32 | 5.05 | 4.89 | 0.21 | -0.13 | -0.16 | 0.00 | 0.00 | 0.00 | 0.00 | 0.00 | 0.00 | 2.255 | 0.000 | 0.00 | 14.9 |
| 0.5 | 5.36 | 5.09 | 4.92 | 0.22 | -0.13 | -0.17 | 0.00 | 0.00 | 0.00 | 0.00 | 0.00 | 0.00 | 2.264 | 0.000 | 0.00 | 15.0 |
| 1.0 | 5.51 | 5.21 | 5.03 | 0.24 | -0.14 | -0.18 | 0.00 | 0.00 | 0.00 | 0.00 | 0.00 | 0.00 | 2.292 | 0.000 | 0.00 | 15.4 |
| 1.5 | 5.80 | 5.44 | 5.24 | 0.28 | -0.17 | -0.21 | 0.00 | 0.00 | 0.00 | 0.00 | 0.00 | 0.00 | 2.344 | 0.000 | 0.00 | 16.1 |
| 1.9 | 6.19 | 5.75 | 5.51 | 0.35 | -0.21 | -0.25 | 0.00 | 0.00 | 0.00 | 0.00 | 0.00 | 0.00 | 2.412 | 0.000 | 0.00 | 17.1 |
| 2.0 | 6.32 | 5.85 | 5.60 | 0.37 | -0.22 | -0.27 | 0.00 | 0.00 | 0.00 | 0.00 | 0.00 | 0.00 | 2.434 | 0.000 | 0.00 | 17.4 |
| 2.1 | 6.47 | 5.97 | 5.71 | 0.40 | -0.24 | -0.29 | 0.00 | 0.00 | 0.00 | 0.00 | 0.00 | 0.00 | 2.460 | 0.000 | 0.00 | 17.8 |
| 2.2 | 6.65 | 6.10 | 5.83 | 0.43 | -0.26 | -0.31 | 0.00 | 0.00 | 0.00 | 0.00 | 0.00 | 0.00 | 2.489 | 0.000 | 0.00 | 18.2 |
| 2.3 | 6.86 | 6.26 | 5.96 | 0.47 | -0.29 | -0.34 | 0.00 | 0.00 | 0.00 | 0.00 | 0.00 | 0.00 | 2.522 | 0.000 | 0.00 | 18.6 |
| 2.4 | 7.11 | 6.44 | 6.12 | 0.53 | -0.32 | -0.37 | 0.00 | 0.00 | 0.00 | 0.00 | 0.00 | 0.00 | 2.561 | 0.000 | 0.00 | 19.1 |
| 2.5 | 7.42 | 6.66 | 6.31 | 0.60 | -0.36 | -0.41 | 0.00 | 0.00 | 0.00 | 0.00 | 0.00 | 0.00 | 2.607 | 0.000 | 0.00 | 19.8 |
| 2.6 | 7.82 | 6.93 | 6.54 | 0.70 | -0.43 | -0.47 | 0.00 | 0.00 | 0.00 | 0.00 | 0.00 | 0.00 | 2.664 | 0.000 | 0.00 | 20.5 |
| 2.7 | 8.35 | 7.29 | 6.84 | 0.85 | -0.53 | -0.56 | 0.00 | 0.00 | 0.00 | 0.00 | 0.00 | 0.00 | 2.738 | 0.000 | 0.00 | 21.5 |
| 2.8 | 9.23 | 7.87 | 7.30 | 1.18 | -0.76 | -0.75 | 0.00 | 0.00 | 0.00 | 0.00 | 0.00 | 0.00 | 2.852 | 0.000 | 0.00 | 22.8 |
| 2.9 | 10.29 | 8.26 | 7.78 | 1.36 | -0.90 | -0.79 | 0.75 | 0.57 | 0.39 | 0.52 | -0.41 | -0.29 | 2.964 | 0.096 | 2.82 | 24.3 |
| 3.0 | 11.52 | 8.70 | 8.08 | 1.52 | -0.98 | -0.81 | 2.47 | 0.85 | 0.82 | 1.20 | -1.01 | -0.54 | 3.080 | 0.224 | 6.81 | 25.9 |
| 3.1 | 11.06 | 9.36 | 8.45 | 0.92 | -0.12 | -0.66 | 2.90 | 0.77 | 0.55 | 1.15 | -0.78 | -0.31 | 3.110 | 0.226 | 7.12 | 26.6 |
| 3.2 | 11.33 | 10.80 | 9.63 | 0.85 | -0.38 | -1.31 | 4.86 | 1.76 | 1.34 | 1.41 | -0.71 | -0.63 | 3.279 | 0.405 | 13.13 | 29.0 |
| 3.3 | 11.84 | 10.51 | 10.21 | 0.77 | -0.38 | -0.65 | 7.44 | 4.69 | 3.07 | 1.73 | -0.78 | -1.62 | 3.379 | 0.750 | 25.08 | 31.5 |
| 3.4 | 9.71 | 10.66 | 10.46 | 0.77 | -0.50 | -0.73 | 8.35 | 4.93 | 4.46 | 2.15 | -1.08 | -1.06 | 3.327 | 0.889 | 30.63 | 31.8 |
| 3.5 | 8.73 | 10.31 | 9.22 | 0.04 | 0.46 | 0.17 | 9.33 | 6.33 | 5.97 | 2.62 | -1.74 | -1.54 | 3.262 | 1.105 | 39.19 | 33.0 |
| 3.6 | 6.53 | 8.76 | 8.37 | -0.95 | 0.66 | -0.14 | 10.17 | 8.52 | 6.75 | 2.88 | -1.11 | -1.47 | 3.120 | 1.359 | 49.59 | 34.0 |
| 3.7 | 4.39 | 6.72 | 6.52 | -2.12 | 0.80 | 0.36 | 9.10 | 8.81 | 7.62 | 1.84 | -0.67 | -1.64 | 2.848 | 1.494 | 56.04 | 33.9 |
| 3.8 | 3.66 | 5.61 | 5.38 | -2.23 | 1.25 | 0.69 | 8.54 | 8.01 | 6.92 | 1.26 | -0.72 | -0.65 | 2.656 | 1.473 | 56.73 | 32.8 |
| 3.9 | 3.67 | 5.18 | 5.44 | -1.53 | 0.66 | 0.22 | 8.43 | 8.38 | 7.84 | 0.34 | -0.23 | -0.88 | 2.670 | 1.539 | 60.82 | 33.0 |
| 4.0 | 2.02 | 3.21 | 2.99 | -2.61 | 1.21 | 0.95 | 8.24 | 8.29 | 7.38 | -0.09 | -0.12 | -1.24 | 2.363 | 1.686 | 68.35 | 34.5 |
| 4.1 | 1.36 | 2.24 | 2.69 | -1.28 | 0.60 | 1.22 | 7.82 | 7.54 | 6.05 | -0.82 | 0.44 | -0.71 | 2.183 | 1.634 | 67.91 | 32.5 |
| 4.2 | 0.35 | 1.54 | 2.63 | -1.11 | 0.49 | 1.28 | 6.77 | 6.88 | 5.65 | -0.58 | 0.06 | -0.21 | 2.015 | 1.597 | 67.98 | 32.0 |
| 4.3 | 0.09 | 1.57 | 2.18 | -0.92 | 0.42 | 0.92 | 5.92 | 5.99 | 5.18 | -0.24 | -0.24 | -0.15 | 1.886 | 1.510 | 65.79 | 29.9 |
| 4.4 | 0.64 | 1.49 | 2.37 | -0.94 | 0.69 | 0.93 | 5.55 | 6.00 | 4.54 | -0.53 | 0.40 | -0.18 | 1.880 | 1.426 | 63.61 | 28.4 |
| 4.5 | 0.10 | 0.65 | 2.40 | -0.38 | 0.31 | 0.89 | 5.38 | 5.87 | 5.01 | -0.72 | 0.22 | 0.01 | 1.812 | 1.495 | 68.18 | 29.6 |
| 4.6 | 0.30 | 0.29 | 1.78 | -0.15 | 0.15 | 0.95 | 3.69 | 4.17 | 4.22 | -1.08 | 0.53 | 0.21 | 1.565 | 1.287 | 59.99 | 25.2 |
| 4.7 | -1.17 | -0.21 | 1.61 | -0.93 | 0.65 | 1.09 | 4.99 | 4.33 | 4.32 | 0.41 | -0.15 | 0.13 | 1.520 | 1.495 | 71.21 | 30.7 |
| 4.8 | -0.02 | 0.50 | 1.13 | -0.19 | 0.25 | 0.53 | 3.07 | 3.07 | 3.53 | -0.36 | 0.18 | 0.28 | 1.379 | 1.168 | 56.80 | 22.6 |
| 4.9 | -0.31 | 0.82 | 2.03 | -0.33 | 0.26 | 0.94 | 2.75 | 2.88 | 2.87 | -0.43 | 0.25 | 0.33 | 1.379 | 1.027 | 51.00 | 21.3 |
| 5.0 | -0.03 | 0.54 | 1.53 | -0.07 | -0.01 | 0.71 | 1.95 | 2.46 | 3.06 | -0.61 | 0.55 | 0.31 | 1.278 | 0.975 | 49.39 | 19.1 |
| 5.1 | 0.45 | 1.08 | 1.50 | -0.05 | -0.11 | 0.40 | 1.35 | 1.81 | 2.63 | -0.14 | 0.20 | 0.57 | 1.264 | 0.764 | 39.48 | 11.9 |
| 5.2 | 0.89 | 1.29 | 1.77 | -0.21 | 0.04 | 0.34 | 1.49 | 1.45 | 2.09 | -0.18 | -0.04 | 0.20 | 1.314 | 0.639 | 33.66 | 9.2 |
| 5.3 | 1.26 | 2.08 | 2.46 | -0.17 | 0.14 | 0.68 | 1.17 | 1.60 | 1.89 | -0.11 | -0.05 | 0.44 | 1.486 | 0.522 | 28.05 | 8.1 |
| 5.4 | 1.70 | 2.26 | 2.79 | -0.35 | 0.24 | 0.45 | 0.80 | 1.23 | 1.98 | -0.24 | 0.23 | 0.53 | 1.560 | 0.429 | 23.48 | 7.3 |
| 5.5 | 2.38 | 2.96 | 3.33 | -0.33 | 0.20 | 0.47 | 0.81 | 1.38 | 2.02 | -0.42 | 0.23 | 0.55 | 1.747 | 0.402 | 22.39 | 9.2 |
| 5.6 | 2.43 | 3.06 | 3.06 | -0.14 | 0.03 | 0.30 | 1.21 | 1.94 | 2.54 | -0.65 | 0.33 | 0.74 | 1.772 | 0.536 | 30.41 | 11.1 |
| 5.7 | 2.60 | 2.90 | 2.87 | 0.05 | -0.09 | -0.06 | 0.99 | 1.87 | 2.39 | -0.46 | 0.20 | 0.97 | 1.744 | 0.502 | 29.03 | 10.9 |
| 5.8 | 3.30 | 3.31 | 3.23 | -0.08 | 0.09 | -0.35 | 1.16 | 2.15 | 2.31 | -0.60 | 0.23 | 0.43 | 1.879 | 0.499 | 29.31 | 12.4 |
| 5.9 | 3.28 | 3.42 | 3.67 | 0.32 | -0.14 | -0.05 | 1.45 | 2.32 | 2.71 | -0.68 | 0.39 | 0.31 | 1.940 | 0.557 | 33.29 | 13.8 |
| 6.0 | 3.59 | 3.13 | 3.29 | 0.68 | -0.22 | -0.18 | 1.84 | 2.70 | 3.39 | -0.38 | 0.22 | 0.69 | 1.948 | 0.678 | 41.25 | 15.5 |
| 6.1 | 3.73 | 3.17 | 2.71 | 0.45 | -0.47 | -0.17 | 2.15 | 2.85 | 3.63 | -0.24 | 0.22 | 0.56 | 1.937 | 0.743 | 45.95 | 16.3 |
| 6.2 | 3.60 | 2.83 | 2.28 | 0.73 | -0.23 | -0.60 | 2.28 | 2.74 | 3.23 | 0.07 | -0.11 | 0.59 | 1.858 | 0.739 | 46.46 | 15.6 |
| 6.3 | 3.53 | 2.52 | 2.02 | 0.50 | -0.28 | -0.54 | 2.75 | 2.84 | 2.94 | 0.41 | -0.13 | 0.30 | 1.817 | 0.783 | 49.97 | 15.5 |
| 6.4 | 3.19 | 2.34 | 1.95 | 0.13 | -0.11 | -0.62 | 3.29 | 2.65 | 2.61 | 0.65 | -0.42 | -0.24 | 1.771 | 0.804 | 52.13 | 15.0 |
| 6.5 | 2.37 | 2.36 | 2.04 | -0.04 | 0.05 | -0.31 | 2.84 | 2.31 | 2.01 | 0.22 | -0.29 | -0.13 | 1.665 | 0.718 | 47.27 | 12.6 |
| 6.6 | 2.59 | 2.60 | 2.66 | -0.03 | 0.07 | -0.06 | 2.48 | 2.06 | 1.98 | 0.29 | -0.02 | -0.11 | 1.734 | 0.626 | 41.87 | 11.9 |
| 6.7 | 2.64 | 2.85 | 2.88 | 0.03 | -0.07 | -0.15 | 2.62 | 2.55 | 2.16 | 0.20 | -0.17 | -0.21 | 1.802 | 0.678 | 46.05 | 13.3 |
| 6.8 | 2.61 | 2.77 | 2.96 | -0.14 | 0.04 | -0.03 | 2.32 | 2.22 | 2.12 | 0.25 | -0.35 | -0.07 | 1.779 | 0.623 | 42.96 | 12.4 |
| 6.9 | 2.69 | 2.72 | 3.04 | -0.27 | 0.25 | 0.12 | 2.37 | 2.27 | 2.33 | 0.50 | -0.20 | 0.01 | 1.798 | 0.646 | 45.18 | 13.1 |
| 7.0 | 2.38 | 2.60 | 2.79 | -0.36 | 0.18 | -0.01 | 2.55 | 2.60 | 2.71 | 0.19 | 0.01 | -0.06 | 1.771 | 0.739 | 52.45 | 14.0 |
| 7.1 | 2.66 | 2.81 | 2.54 | -0.49 | 0.30 | 0.13 | 2.12 | 2.51 | 2.78 | 0.03 | 0.08 | 0.18 | 1.776 | 0.695 | 49.98 | 13.4 |
| 7.2 | 2.85 | 2.98 | 2.77 | -0.41 | 0.14 | 0.07 | 2.19 | 2.28 | 2.36 | -0.17 | -0.17 | 0.17 | 1.806 | 0.630 | 46.01 | 12.7 |
| 7.3 | 2.78 | 2.89 | 3.05 | -0.25 | 0.26 | -0.09 | 1.92 | 2.16 | 2.05 | -0.02 | 0.12 | 0.16 | 1.797 | 0.568 | 42.04 | 11.8 |
| 7.4 | 3.10 | 2.74 | 3.32 | -0.11 | 0.05 | -0.18 | 2.25 | 2.37 | 2.85 | -0.27 | 0.29 | 0.07 | 1.869 | 0.666 | 49.93 | 13.8 |
| 7.5 | 3.31 | 3.11 | 2.77 | 0.29 | 0.04 | -0.20 | 2.08 | 2.06 | 3.05 | -0.08 | 0.31 | 0.18 | 1.865 | 0.644 | 48.94 | 13.7 |
| 7.6 | 3.19 | 3.50 | 2.73 | -0.22 | 0.05 | -0.31 | 2.76 | 2.30 | 2.56 | 0.53 | -0.18 | -0.13 | 1.894 | 0.670 | 51.61 | 14.4 |
| 7.7 | 3.40 | 4.05 | 3.18 | -0.58 | 0.11 | -0.18 | 2.47 | 2.85 | 2.48 | 0.14 | -0.32 | -0.04 | 1.993 | 0.652 | 50.91 | 15.2 |
| 7.8 | 3.32 | 3.16 | 2.92 | -0.58 | 0.50 | 0.01 | 2.93 | 3.73 | 3.06 | -0.37 | 0.13 | -0.07 | 1.955 | 0.829 | 65.57 | 17.0 |
| 7.9 | 3.13 | 2.24 | 2.89 | 0.13 | 0.09 | -0.23 | 3.29 | 3.21 | 3.04 | 0.06 | -0.01 | 0.02 | 1.865 | 0.852 | 68.25 | 16.6 |
| 8.0 | 2.20 | 2.78 | 2.38 | -0.90 | 0.30 | 0.11 | 3.03 | 2.76 | 2.88 | 0.02 | -0.07 | 0.06 | 1.768 | 0.817 | 66.26 | 15.7 |
| 8.1 | 3.11 | 2.87 | 2.74 | -0.48 | 0.45 | -0.59 | 2.79 | 2.75 | 3.28 | -0.26 | 0.24 | 0.25 | 1.877 | 0.784 | 64.33 | 15.8 |
| 8.2 | 3.15 | 3.16 | 2.13 | -0.30 | -0.04 | -0.28 | 3.07 | 3.09 | 3.05 | -0.66 | 0.48 | -0.29 | 1.868 | 0.822 | 68.29 | 16.1 |
| 8.3 | 2.67 | 2.71 | 2.22 | 0.25 | -0.35 | -0.06 | 3.63 | 3.64 | 2.89 | -0.51 | 0.13 | -0.20 | 1.839 | 0.921 | 77.47 | 17.5 |
| 8.4 | 2.24 | 2.63 | 2.12 | -0.26 | 0.04 | -0.21 | 3.37 | 3.67 | 2.78 | -0.57 | 0.16 | -0.45 | 1.782 | 0.919 | 78.22 | 16.8 |
| 8.5 | 1.92 | 1.72 | 2.28 | 0.49 | -0.25 | 0.26 | 3.09 | 3.61 | 2.48 | -0.94 | 0.34 | -0.57 | 1.676 | 0.913 | 78.69 | 16.4 |
| 8.6 | 2.36 | 2.26 | 2.77 | 0.57 | -0.13 | 0.26 | 2.64 | 2.90 | 2.80 | -0.22 | 0.01 | 0.13 | 1.757 | 0.791 | 68.92 | 14.9 |
| 8.7 | 2.51 | 2.13 | 2.62 | 0.41 | -0.09 | 0.25 | 2.67 | 2.75 | 2.33 | -0.18 | 0.04 | -0.20 | 1.727 | 0.748 | 66.00 | 13.9 |
| 8.8 | 2.75 | 2.35 | 2.79 | 0.39 | -0.08 | 0.03 | 2.91 | 3.07 | 3.13 | -0.18 | 0.20 | 0.13 | 1.824 | 0.833 | 74.32 | 16.0 |
| 8.9 | 2.73 | 2.37 | 2.85 | 0.38 | -0.12 | 0.03 | 2.95 | 2.93 | 2.96 | -0.07 | 0.18 | -0.16 | 1.818 | 0.810 | 73.09 | 15.5 |
| 9.0 | 2.73 | 2.61 | 2.46 | 0.25 | -0.24 | 0.02 | 3.16 | 3.26 | 3.60 | -0.04 | 0.22 | 0.11 | 1.848 | 0.904 | 82.42 | 17.3 |
| 9.1 | 2.61 | 2.27 | 2.29 | 0.31 | -0.27 | -0.03 | 3.31 | 3.40 | 3.33 | 0.00 | 0.07 | -0.06 | 1.803 | 0.928 | 85.61 | 17.4 |
| 9.2 | 2.46 | 2.12 | 2.29 | 0.28 | -0.21 | -0.01 | 3.26 | 3.18 | 3.04 | -0.15 | -0.11 | -0.10 | 1.760 | 0.898 | 83.71 | 16.5 |
| 9.3 | 2.65 | 2.25 | 2.65 | 0.42 | 0.01 | 0.17 | 3.19 | 2.89 | 3.02 | 0.14 | -0.11 | -0.08 | 1.797 | 0.843 | 79.50 | 15.9 |
| 9.4 | 2.61 | 2.43 | 2.57 | 0.14 | -0.12 | -0.06 | 3.29 | 2.93 | 3.21 | 0.27 | 0.03 | 0.04 | 1.813 | 0.867 | 82.63 | 16.3 |
| 9.5 | 2.50 | 2.52 | 2.56 | 0.08 | -0.12 | 0.02 | 3.37 | 3.18 | 3.36 | 0.16 | 0.01 | -0.18 | 1.828 | 0.904 | 87.02 | 17.0 |
| 9.6 | 2.50 | 2.40 | 2.30 | 0.18 | -0.14 | 0.09 | 3.48 | 3.30 | 3.38 | 0.13 | -0.10 | -0.07 | 1.810 | 0.936 | 91.06 | 17.5 |
| 9.7 | 2.31 | 2.36 | 2.54 | 0.10 | -0.05 | 0.09 | 3.52 | 3.34 | 3.48 | 0.21 | -0.06 | -0.07 | 1.817 | 0.949 | 93.30 | 17.7 |
| 9.8 | 2.27 | 2.33 | 2.17 | -0.01 | -0.20 | 0.24 | 3.66 | 3.48 | 3.76 | 0.23 | 0.00 | -0.03 | 1.807 | 1.006 | 99.88 | 18.7 |
| 9.9 | 2.43 | 2.18 | 2.17 | -0.02 | -0.08 | 0.09 | 3.70 | 3.65 | 3.68 | 0.13 | -0.19 | 0.19 | 1.813 | 1.014 | 101.72 | 18.9 |
| 10.0 | 2.19 | 2.27 | 2.08 | -0.09 | 0.05 | -0.09 | 3.85 | 3.50 | 3.61 | 0.06 | -0.11 | 0.14 | 1.793 | 1.018 | 103.22 | 18.9 |
| 10.1 | 2.16 | 2.18 | 2.07 | 0.04 | -0.07 | -0.01 | 3.81 | 3.79 | 3.70 | -0.01 | -0.04 | 0.02 | 1.798 | 1.048 | 107.24 | 19.4 |
| 10.2 | 2.00 | 2.10 | 1.94 | 0.01 | -0.03 | -0.04 | 4.08 | 3.68 | 3.68 | 0.10 | -0.13 | -0.01 | 1.778 | 1.072 | 110.80 | 19.8 |
| 10.3 | 1.83 | 1.97 | 1.88 | 0.01 | -0.05 | -0.17 | 3.93 | 3.90 | 3.78 | 0.09 | -0.24 | 0.01 | 1.761 | 1.099 | 114.72 | 20.2 |
| 10.4 | 1.77 | 1.82 | 1.69 | 0.07 | 0.10 | -0.11 | 4.10 | 3.97 | 3.95 | 0.04 | -0.11 | 0.07 | 1.752 | 1.143 | 120.47 | 21.1 |
| 10.5 | 1.36 | 1.63 | 1.55 | 0.05 | 0.07 | -0.06 | 3.87 | 3.83 | 3.82 | 0.12 | -0.07 | -0.01 | 1.679 | 1.143 | 121.67 | 20.8 |
| 10.6 | 1.78 | 1.69 | 1.50 | -0.08 | 0.04 | -0.20 | 3.86 | 3.88 | 3.74 | 0.20 | 0.03 | -0.10 | 1.707 | 1.120 | 120.36 | 20.5 |
| 10.7 | 1.46 | 1.35 | 1.43 | 0.01 | 0.05 | -0.10 | 4.16 | 4.01 | 3.76 | 0.01 | -0.12 | -0.10 | 1.678 | 1.185 | 128.49 | 21.7 |
| 10.8 | 1.24 | 1.36 | 1.34 | 0.01 | 0.06 | -0.08 | 4.03 | 3.79 | 3.78 | 0.14 | -0.06 | -0.34 | 1.643 | 1.178 | 128.91 | 21.5 |
| 10.9 | 0.98 | 1.30 | 1.19 | -0.10 | 0.09 | 0.05 | 4.06 | 3.97 | 3.86 | 0.19 | 0.02 | -0.13 | 1.626 | 1.218 | 134.60 | 22.4 |
| 11.0 | 0.97 | 1.00 | 1.08 | -0.24 | 0.07 | -0.04 | 3.96 | 4.02 | 3.81 | 0.01 | -0.01 | -0.21 | 1.593 | 1.233 | 137.52 | 22.7 |
| 11.1 | 0.94 | 1.00 | 0.98 | -0.10 | 0.06 | -0.03 | 3.99 | 3.80 | 3.71 | 0.02 | 0.04 | -0.15 | 1.571 | 1.221 | 137.33 | 22.4 |
| 11.2 | 0.65 | 0.70 | 0.69 | -0.10 | 0.07 | 0.13 | 3.82 | 4.04 | 3.79 | -0.13 | 0.04 | -0.36 | 1.520 | 1.278 | 145.03 | 23.8 |
| 11.3 | 0.79 | 0.60 | 0.79 | -0.02 | 0.00 | 0.30 | 3.62 | 3.66 | 3.51 | 0.02 | -0.04 | -0.23 | 1.482 | 1.213 | 138.98 | 22.4 |
| 11.4 | 0.69 | 0.61 | 0.78 | -0.11 | 0.20 | 0.24 | 3.76 | 3.45 | 3.31 | 0.02 | 0.02 | -0.03 | 1.461 | 1.200 | 138.69 | 22.1 |
| 11.5 | 0.37 | 0.48 | 0.76 | -0.11 | 0.05 | 0.18 | 3.42 | 3.40 | 3.28 | -0.06 | 0.19 | 0.01 | 1.405 | 1.198 | 139.67 | 22.2 |
| 11.6 | 0.43 | 0.59 | 0.61 | -0.08 | -0.07 | 0.27 | 3.49 | 3.19 | 3.33 | -0.09 | 0.04 | 0.00 | 1.400 | 1.191 | 140.01 | 22.1 |
| 11.7 | 0.26 | 0.52 | 0.62 | -0.06 | 0.05 | 0.19 | 3.31 | 3.35 | 3.29 | -0.23 | -0.03 | 0.11 | 1.381 | 1.201 | 142.43 | 22.4 |
| 11.8 | 0.49 | 0.60 | 0.72 | 0.04 | 0.07 | 0.16 | 3.23 | 3.17 | 3.12 | -0.19 | 0.10 | 0.10 | 1.384 | 1.146 | 137.07 | 20.9 |
| 11.9 | 0.38 | 0.61 | 0.82 | 0.08 | -0.10 | 0.08 | 3.08 | 3.08 | 3.38 | -0.16 | 0.18 | 0.17 | 1.386 | 1.148 | 138.42 | 21.0 |
| 12.0 | 0.57 | 0.63 | 0.63 | 0.23 | -0.14 | 0.08 | 3.19 | 3.10 | 3.27 | -0.12 | 0.02 | 0.08 | 1.389 | 1.148 | 139.58 | 21.0 |
| 12.1 | 0.40 | 0.68 | 0.57 | 0.22 | -0.09 | -0.02 | 3.14 | 3.11 | 3.20 | -0.04 | 0.08 | 0.12 | 1.368 | 1.151 | 141.11 | 21.1 |
| 12.2 | 0.43 | 0.70 | 0.51 | 0.23 | -0.13 | -0.03 | 3.10 | 3.09 | 3.05 | 0.03 | -0.08 | 0.09 | 1.355 | 1.136 | 140.41 | 20.8 |
| 12.3 | 0.46 | 0.59 | 0.50 | 0.13 | -0.07 | -0.01 | 3.16 | 3.24 | 3.19 | 0.08 | -0.09 | 0.16 | 1.370 | 1.166 | 145.42 | 21.5 |
| 12.4 | 0.34 | 0.59 | 0.52 | 0.14 | -0.04 | -0.12 | 3.16 | 3.17 | 3.16 | 0.15 | -0.11 | 0.06 | 1.357 | 1.165 | 146.45 | 21.5 |
| 12.5 | 0.37 | 0.65 | 0.56 | 0.10 | 0.04 | 0.01 | 3.12 | 3.09 | 3.05 | 0.21 | -0.05 | 0.09 | 1.352 | 1.141 | 144.51 | 20.9 |
| 12.6 | 0.41 | 0.58 | 0.56 | 0.03 | 0.01 | -0.15 | 3.01 | 3.28 | 3.12 | 0.17 | -0.06 | 0.08 | 1.359 | 1.154 | 147.43 | 21.2 |
| 12.7 | 0.22 | 0.36 | 0.56 | -0.11 | 0.12 | -0.07 | 3.11 | 3.24 | 3.24 | 0.16 | -0.04 | -0.10 | 1.342 | 1.191 | 153.29 | 22.3 |
| 12.8 | 0.20 | 0.32 | 0.45 | -0.09 | 0.01 | 0.05 | 3.13 | 3.29 | 3.22 | 0.11 | -0.03 | 0.00 | 1.333 | 1.205 | 156.38 | 22.7 |
| 13.0 | 0.19 | 0.21 | 0.20 | -0.04 | -0.01 | 0.02 | 3.02 | 3.41 | 3.24 | 0.11 | -0.09 | -0.19 | 1.310 | 1.231 | 162.17 | 23.5 |
| 13.5 | -0.16 | -0.15 | -0.11 | -0.01 | 0.08 | 0.02 | 2.81 | 3.02 | 3.02 | 0.01 | 0.01 | -0.08 | 1.185 | 1.243 | 170.14 | 25.0 |
| 14.0 | -0.23 | -0.38 | -0.42 | -0.04 | 0.01 | 0.04 | 2.61 | 2.84 | 2.78 | -0.03 | 0.03 | -0.02 | 1.100 | 1.246 | 176.82 | 26.2 |
| 14.5 | -0.46 | -0.62 | -0.69 | 0.00 | -0.05 | 0.06 | 2.50 | 2.39 | 2.46 | -0.04 | 0.09 | -0.06 | 0.982 | 1.247 | 183.31 | 28.4 |
| 15.0 | -0.72 | -0.72 | -0.78 | -0.08 | -0.02 | 0.07 | 2.08 | 2.10 | 2.07 | 0.04 | -0.02 | 0.03 | 0.858 | 1.215 | 184.67 | 30.4 |
| 15.5 | -0.68 | -0.71 | -0.73 | 0.00 | -0.01 | 0.00 | 1.75 | 1.59 | 1.78 | -0.06 | 0.00 | 0.05 | 0.754 | 1.131 | 177.61 | 30.8 |
| 16.0 | -0.68 | -0.54 | -0.68 | 0.02 | -0.03 | 0.00 | 1.51 | 1.50 | 1.43 | 0.02 | 0.02 | 0.05 | 0.699 | 1.059 | 171.70 | 30.3 |
| 16.5 | -0.53 | -0.46 | -0.48 | -0.02 | 0.01 | -0.01 | 1.29 | 1.28 | 1.19 | 0.05 | -0.02 | 0.01 | 0.654 | 0.957 | 160.12 | 28.4 |
| 17.0 | -0.26 | -0.32 | -0.33 | 0.01 | -0.02 | -0.01 | 1.22 | 1.30 | 1.30 | -0.09 | 0.04 | 0.05 | 0.709 | 0.898 | 154.69 | 23.9 |
| 17.5 | -0.58 | -0.56 | -0.51 | 0.09 | -0.04 | 0.01 | 1.23 | 1.04 | 1.03 | 0.05 | -0.02 | -0.03 | 0.583 | 0.944 | 167.42 | 31.5 |
| 18.0 | -0.51 | -0.45 | -0.48 | -0.05 | 0.02 | -0.03 | 0.84 | 0.82 | 0.84 | 0.02 | -0.02 | 0.02 | 0.490 | 0.849 | 154.96 | 33.3 |
| 18.5 | -0.31 | -0.28 | -0.28 | -0.01 | 0.03 | -0.01 | 0.73 | 0.73 | 0.70 | 0.01 | -0.01 | 0.00 | 0.492 | 0.731 | 137.08 | 28.7 |
| 19.0 | -0.19 | -0.14 | -0.17 | -0.01 | 0.00 | 0.00 | 0.64 | 0.68 | 0.68 | -0.01 | 0.00 | -0.02 | 0.509 | 0.653 | 125.76 | 24.7 |
| 19.5 | -0.16 | -0.14 | -0.09 | 0.00 | 0.00 | 0.02 | 0.63 | 0.71 | 0.73 | -0.02 | 0.01 | 0.01 | 0.536 | 0.643 | 127.11 | 22.8 |
| 20.0 | -0.11 | -0.13 | -0.15 | 0.01 | 0.00 | 0.03 | 0.62 | 0.66 | 0.64 | -0.03 | 0.01 | -0.03 | 0.513 | 0.624 | 126.52 | 23.4 |
| 20.5 | -0.08 | -0.13 | -0.08 | -0.02 | 0.01 | 0.01 | 0.54 | 0.55 | 0.57 | 0.00 | 0.01 | 0.02 | 0.484 | 0.574 | 119.22 | 23.6 |
| 21.0 | -0.01 | -0.05 | -0.03 | -0.01 | 0.00 | 0.01 | 0.50 | 0.47 | 0.49 | -0.02 | 0.01 | 0.03 | 0.479 | 0.508 | 108.13 | 21.7 |
| 21.5 | 0.01 | 0.00 | 0.01 | 0.00 | 0.00 | 0.01 | 0.48 | 0.44 | 0.45 | -0.01 | 0.00 | 0.03 | 0.480 | 0.473 | 103.17 | 20.6 |
| 22.0 | 0.03 | 0.06 | 0.03 | 0.01 | -0.01 | -0.01 | 0.40 | 0.39 | 0.41 | -0.01 | 0.01 | 0.02 | 0.470 | 0.425 | 94.85 | 19.7 |
| 22.5 | 0.06 | 0.07 | 0.06 | 0.00 | -0.01 | 0.00 | 0.36 | 0.35 | 0.35 | 0.00 | 0.00 | 0.01 | 0.459 | 0.384 | 87.65 | 19.3 |
| 23.0 | 0.10 | 0.12 | 0.10 | 0.00 | 0.00 | -0.01 | 0.31 | 0.30 | 0.31 | 0.00 | 0.00 | 0.01 | 0.465 | 0.331 | 77.27 | 17.5 |
| 23.5 | 0.15 | 0.17 | 0.15 | 0.00 | 0.00 | 0.00 | 0.28 | 0.28 | 0.29 | -0.01 | 0.00 | 0.00 | 0.488 | 0.290 | 69.16 | 15.1 |
| 24.0 | 0.17 | 0.18 | 0.18 | 0.00 | 0.00 | -0.01 | 0.24 | 0.24 | 0.25 | 0.00 | 0.00 | 0.01 | 0.488 | 0.250 | 60.71 | 14.3 |
| 24.5 | 0.22 | 0.22 | 0.21 | 0.01 | 0.00 | -0.01 | 0.22 | 0.23 | 0.22 | 0.01 | 0.00 | 0.00 | 0.514 | 0.218 | 54.07 | 12.2 |
| 25.0 | 0.24 | 0.25 | 0.24 | 0.01 | 0.00 | 0.00 | 0.19 | 0.21 | 0.20 | 0.00 | 0.00 | 0.00 | 0.529 | 0.187 | 47.34 | 10.8 |

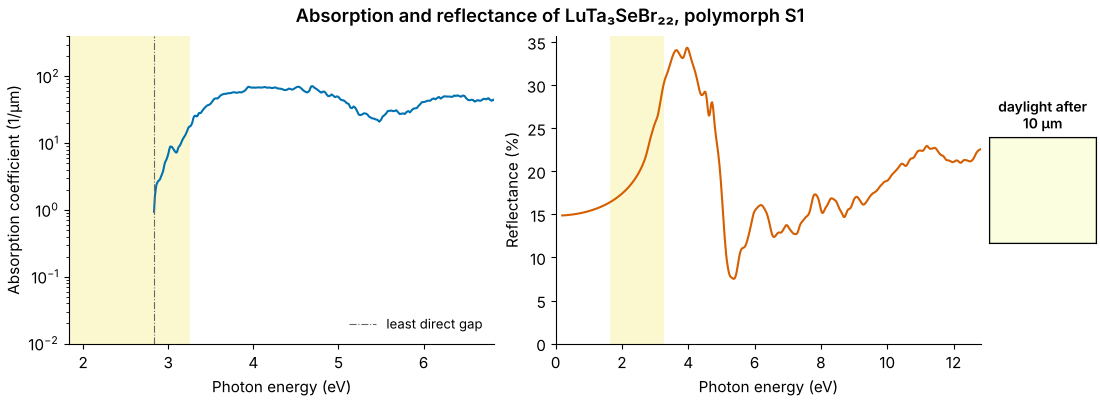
The absorption coefficient of the mean permittivity (left), and the reflectance face on as a mean over polarisations, smoothed by 0.05 eV (middle), moved up by 0.67 eV to HSE06's gap. Yellow marks the visible range. The square is the colour of daylight after 10 µm of the crystal, with no loss to reflection.

Daylight that has passed 10 µm of the crystal has the CIELAB coordinates L* 100, a* -8, b* 16, which is pale yellow-green. With no shift it has L* 65, a* 71, b* 112, which is orange. Daylight and the eye are the CIE's standards, D65 and the observer of 1931.

These are the most prominent peaks of the mean ε₂ between bands below 13 eV, after smoothing by 0.1 eV. The shares are those of the transitions within 0.25 eV of each, by the shells on which they start and end.

| Energy (eV) | ε₂ | Largest shares |
| --- | --- | --- |
| 3.70 | 8.28 | Br p → Ta d 54%, Br p → Br p 27% and Br p → Se p 11% |
| 6.24 | 2.84 | Br p → Ta d 42%, Br p → Lu d 23% and Br p → Br p 20% |
| 10.84 | 3.91 | Br p → Br d 31%, Br p → Br p 24% and Br p → Br s 10% |

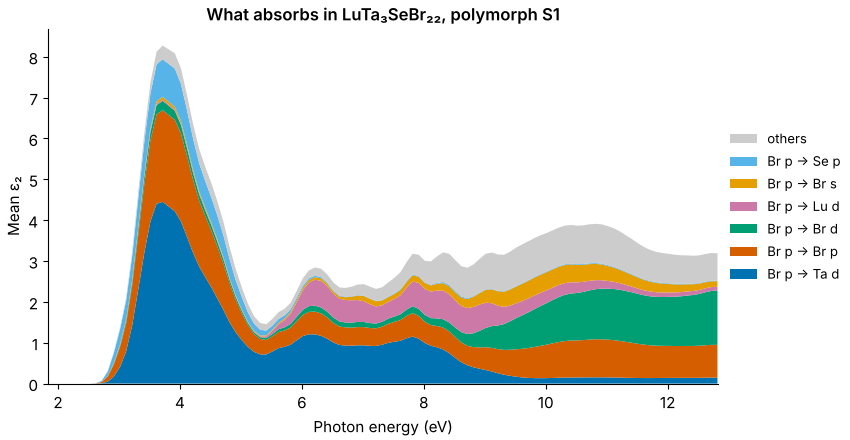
The mean ε₂, moved up by 0.67 eV to HSE06's gap, smoothed by 0.1 eV and split by the shells on which its transitions start and end. The shares are those at the coarser mesh's points, by the states' weights in the atoms' spheres.

#### Energy loss and films

A fast electron loses energy in proportion to −Im(1/ε), which peaks at a plasmon, where ε₁ passes through zero. A peak at which ε₁ stays far from zero comes from transitions between bands, and the main plasmon can lie above the range shown. Local fields, which are left out, move such peaks, and transitions above 30 eV count here only by their static part. The curve is highest near the end of its range, and isn't reliable there, since local fields can damp such a rise strongly and the calculated bands are running out.

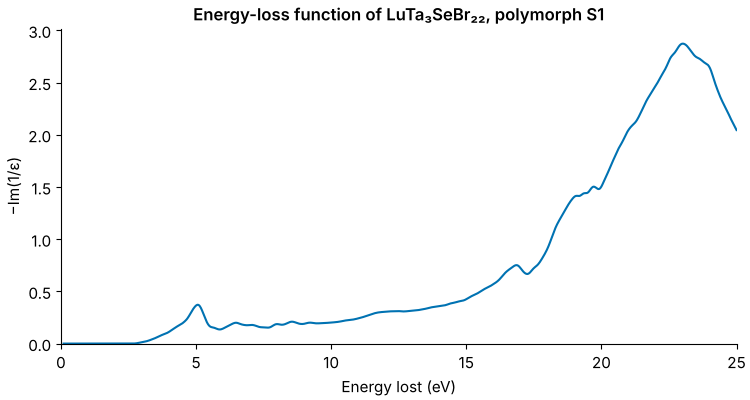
The loss function of the mean permittivity, as fast electrons would see it at small angles, moved up by 0.67 eV to HSE06's gap, smoothed by 0.1 eV.

| Peak (eV) | −Im(1/ε) | ε₁ there | ε₂ there |
| --- | --- | --- | --- |
| 23.02 | 2.87 | 0.11 | 0.30 |

A free-standing film of thickness d passes the share |(1 − r²) e^(iδ) / (1 − r² e^(2iδ))|² of the light, with r = (√ε − 1)/(√ε + 1) and δ = 2π √ε d/λ. The table gives it in %, for the mean permittivity.

| Wavelength (nm) | 50 nm | 200 nm | 1000 nm |
| --- | --- | --- | --- |
| 193 | 7.3 | 0.0 | 0.0 |
| 248 | 9.3 | 0.0 | 0.0 |
| 355 | 8.1 | 0.0 | 0.0 |
| 405 | 37.4 | 12.1 | 0.0 |
| 486 | 44.5 | 75.5 | 77.8 |
| 589 | 50.3 | 56.2 | 53.9 |
| 656 | 54.6 | 50.4 | 56.2 |
| 1064 | 74.2 | 87.4 | 60.3 |
| 1550 | 85.6 | 56.1 | 97.1 |
| 2500 | 93.9 | 59.4 | 79.4 |

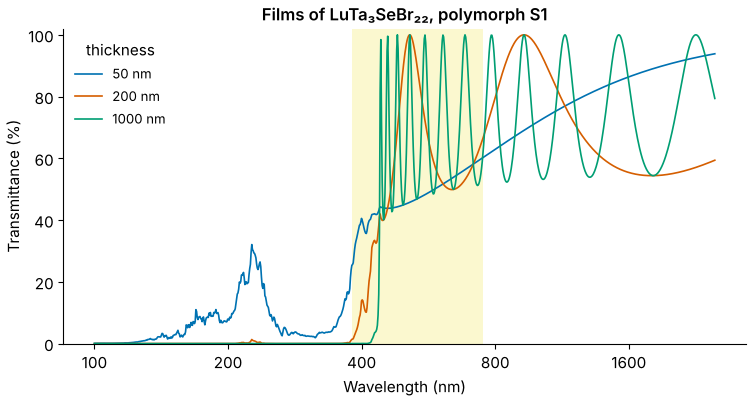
The transmittance of free-standing films of fine grains, with their interference fringes, moved up by 0.67 eV to HSE06's gap. Yellow marks the visible range.

#### Refractive index

Under the gap the principal indices are the roots of the tensor's eigenvalues, and the birefringence is the greatest less the least. The lattice's part, which lowers the index in the infrared, is left out.

| Wavelength (nm) | Least | Middle | Greatest | Mean | Birefringence |
| --- | --- | --- | --- | --- | --- |
| 486 | 2.476 | 2.559 | 2.855 | 2.630 | 0.379 |
| 589 | 2.351 | 2.414 | 2.610 | 2.459 | 0.259 |
| 656 | 2.312 | 2.369 | 2.542 | 2.408 | 0.230 |
| 1064 | 2.229 | 2.276 | 2.407 | 2.304 | 0.178 |
| 1550 | 2.207 | 2.251 | 2.373 | 2.277 | 0.166 |
| 2500 | 2.195 | 2.238 | 2.355 | 2.263 | 0.160 |
| 5000 | 2.190 | 2.232 | 2.347 | 2.256 | 0.157 |

The Abbe number is (n₅₈₉ − 1)/(n₄₈₆ − n₆₅₆) = 1.4586/0.22223 = 7. Infrared phonons and excitons, which are missing, would both lower it.

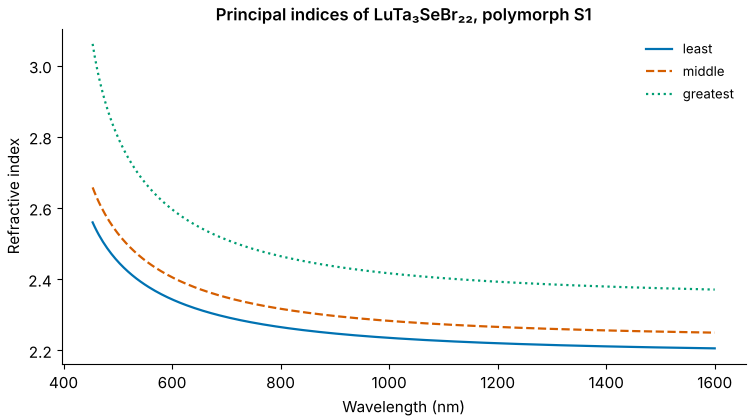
The three principal refractive indices where the crystal doesn't absorb by direct transitions, moved up by 0.67 eV to HSE06's gap. The lattice's part is left out.

Up to 2.12 eV the mean permittivity fits Sellmeier's form n² = 2.8655 + 2.2215 λ²/(λ² − 0.10533), with λ in µm, and misses by 5.3e-04 as a root mean square. From it come the group index, n − λ dn/dλ, and the dispersion of the group velocity, λ³/(2πc²) d²n/dλ². The lattice's part, which turns the dispersion negative in the infrared, is left out.

| Wavelength (nm) | Index | Group index | Dispersion (fs²/mm) |
| --- | --- | --- | --- |
| 589 | 2.461 | 3.026 | 2661 |
| 656 | 2.410 | 2.805 | 1899 |
| 1064 | 2.305 | 2.414 | 691 |
| 1550 | 2.278 | 2.325 | 406 |
| 2500 | 2.264 | 2.281 | 232 |

#### Excitons

The gap is indirect, so this is the exciton between the two band edges, and not the one that light makes directly. The band structure's run gave the edges' curvatures along x, y and z, as inverse masses in units of the free electron's: 0.157, 0.147, 0.210 for holes and 0.294, 0.115, 0.042 for electrons. Their means are 0.171 and 0.150, so the reduced mass is μ = 1/(0.171 + 0.150) = 3.109. With the electronic permittivity ε = 5.09, the hydrogen model binds an exciton by 13.606 eV × μ/ε² = 1635 meV, at a radius of 0.529 Å × ε/μ = 0.9 Å. That radius is under 8 Å, the least at which the model is trusted here, so the number only says that the exciton is tightly bound.

#### As a solar absorber

A film of thickness d with a mirror behind it absorbs the share 1 − exp(−2αd) of each energy in the standard spectrum AM1.5G (ASTM G173, 1000 W/m²), which gives its short-circuit current J. Its dark current is taken as the emission of a perfect absorber with its gap of 2.8001 eV, without spin–orbit coupling, at 300 K: J₀ = 2πq (kT)³ (x² + 2x + 2) exp(−x)/(h³c²) = 2.98e-41 mA/cm², with q the electron's charge and x the gap over kT. So a weak edge lowers the current, and isn't allowed to raise the open-circuit voltage, V = kT ln(J/J₀ + 1)/q. The efficiency is the greatest power on the diode's curve, J × V × the fill factor, over the sunlight's. All the sunlight above the gap would give 3.1 mA/cm² and 7.1%, which is Shockley and Queisser's limit. Defects, reflection and transport are left out.

| Thickness (nm) | J (mA/cm²) | Share of the light above the gap (%) | V (V) | Fill factor | Efficiency (%) |
| --- | --- | --- | --- | --- | --- |
| 50 | 1.75 | 57 | 2.427 | 0.941 | 4.0 |
| 100 | 2.20 | 71 | 2.433 | 0.942 | 5.0 |
| 200 | 2.55 | 82 | 2.437 | 0.942 | 5.8 |
| 500 | 2.80 | 90 | 2.439 | 0.942 | 6.4 |
| 1000 | 2.85 | 92 | 2.439 | 0.942 | 6.5 |
| 2000 | 2.86 | 92 | 2.439 | 0.942 | 6.6 |
| 5000 | 2.86 | 92 | 2.439 | 0.942 | 6.6 |

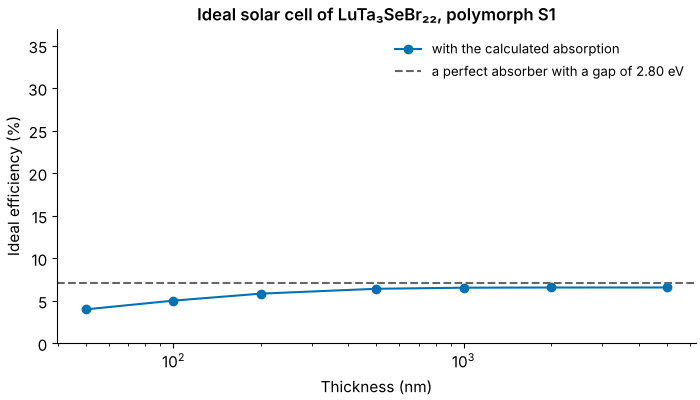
An ideal solar cell's efficiency against the film's thickness, with two passes of the light and a perfect absorber's dark current.

#### Error bars

Each value was found again from the coarser mesh's spectrum, and with the gap raised by its own error bar. Its error bar is the root of the sum of the two changes' squares. That covers the sampling of the Brillouin zone alone. The last column has each value with r²SCAN+rVV10's own gap, and so shows how much it hangs on the functional. Neither covers excitons, local fields or the lattice's motion.

|  | Finer mesh | Coarser mesh | Gap raised by its error bar | ± | With no shift |
| --- | --- | --- | --- | --- | --- |
| Mean electronic permittivity after the shift | 5.086 | 5.147 | 5.084 | 0.060 | 5.645 |
| Least principal permittivity | 4.788 | 4.849 | 4.786 | 0.061 | 5.265 |
| Greatest principal permittivity | 5.496 | 5.564 | 5.493 | 0.068 | 6.173 |
| Mean index at 589 nm | 2.4586 | 2.4750 | 2.4573 | 0.0165 | – |
| Birefringence at 589 nm without local fields | 0.2591 | 0.2593 | 0.2584 | 0.0007 | – |
| Abbe number | 6.6 | 6.6 | 6.6 | 0.0 | – |
| Energy at which absorption first reaches 1 per µm (eV) | 2.834 | 2.854 | 2.839 | 0.021 | 2.172 |
| Absorption 0.5 eV above the least direct gap (1/µm) | 25.25 | 26.16 | 25.23 | 0.91 | 19.87 |
| Absorption 1 eV above the least direct gap (1/µm) | 57.92 | 61.54 | 58.00 | 3.62 | 47.47 |
| Ideal solar efficiency of a 500 nm film (%) | 6.42 | 6.23 | 6.36 | 0.20 | 18.42 |
| Ideal solar efficiency of a 2 µm film (%) | 6.57 | 6.48 | 6.51 | 0.10 | 18.93 |
| Solar limit of a perfect absorber with the same gap (%) | 7.12 | 7.12 | 7.06 | 0.05 | 19.98 |
| Reflectance at 589 nm (%) | 17.77 | 18.00 | 17.75 | 0.23 | 22.91 |

The error bar of HSE06's gaps is the 0.0037 eV between its two meshes, and covers the mesh alone.

#### Limits

The shift rests on HSE06. Another hybrid can give another gap, which the error bars don't cover.

The exciton's radius is too small for the hydrogen model, so its binding is only a rough size.

Local fields differ between the axes, so they can change the birefringence by far more than its error bar here. A self-consistent response to a field includes them, and this spectrum doesn't.





Further known sources of error: the limited number of empty bands.

## Carrier masses of LuTa3SeBr22 (S1)

The bands are VASP's, in r²SCAN, with a Hubbard U where the polymorph has one.

The values are those of state S1, which stands for the polymorph.

### The bands

The cell, in Å, is the one relaxed in r²SCAN+rVV10, with 27 atoms. Tensors below are in its Cartesian frame, directions in square brackets are the nearest short multiples of its vectors, within 8°, and k-points are fractions of its reciprocal vectors.

```
    6.5976    -0.0025     0.0002
   -0.1326     7.2303     0.0022
   -3.1502    -3.3814    17.7063
```

The density was found in r²SCAN without spin–orbit coupling, in VASP, with plane waves to 500 eV on a 4×4×2 mesh. rVV10, which serves the forces, is left out.

VASP printed these iterations, with the energy, its change and the residuals:

```
       N       E                     dE             d eps       ncg     rms          rms(c)
DAV:   1    -0.525831017413E+03   -0.52583E+03   -0.57016E+00  7040   0.133E+01    0.604E+01
DAV:   2    -0.525660606604E+03    0.17041E+00   -0.55676E-01  7848   0.501E+00    0.360E+01
DAV:   3    -0.525737855448E+03   -0.77249E-01   -0.29012E-01  7524   0.242E+00    0.521E+00
DAV:   4    -0.525659440686E+03    0.78415E-01   -0.99121E-02  6232   0.120E+00    0.708E-01
DAV:   5    -0.525660961990E+03   -0.15213E-02   -0.31875E-02  7988   0.768E-01    0.559E-01
DAV:   6    -0.525661441558E+03   -0.47957E-03   -0.67190E-03  6496   0.201E-01    0.206E-01
DAV:   7    -0.525661488197E+03   -0.46639E-04   -0.43936E-04  7736   0.834E-02    0.146E-01
DAV:   8    -0.525661485112E+03    0.30848E-05   -0.57965E-05  3632   0.540E-02    0.531E-02
DAV:   9    -0.525661494455E+03   -0.93423E-05   -0.40573E-05  3432   0.200E-02    0.108E-02
DAV:  10    -0.525661495381E+03   -0.92654E-06   -0.10016E-05  3280   0.165E-02
   1 F= -.52566150E+03 E0= -.52566150E+03  d E =-.659257E-33
```

Transport needs the bands' slopes within a few kT of each edge, which a uniform mesh smooths over where a valley is narrow. So the levels were found on a 6×6×4 mesh. No band bends sharply enough near an edge to need a finer spacing there. The mesh has 76 distinct k-points. 26 valence and 12 conduction bands come within 1.2 eV of the edges, and BoltzTraP2 fitted each by a Fourier series that reaches 131 Å in real space. The density, the levels and the fit took 3528 s on 16 CPUs (Intel Xeon).

These are the levels in eV that VASP returned at those k-points, beginning with the nearest to either edge. V1 is the highest valence level and C1 the lowest conduction level.

| k | V3 | V2 | V1 | C1 | C2 | C3 |
| --- | --- | --- | --- | --- | --- | --- |
| (0, 0.5, 0.5) | −0.2577 | −0.2331 | −0.1725 | 2.0072 | 2.3379 | 2.4081 |
| (0, 0.5, 0.25) | −0.2614 | −0.2264 | −0.1749 | 2.0084 | 2.3280 | 2.4104 |
| (0.167, 0, 0.5) | −0.1984 | −0.1697 | −0.1269 | 2.0524 | 2.3327 | 2.4089 |
| (0, 0.5, 0) | −0.2630 | −0.2199 | −0.1777 | 2.0097 | 2.3193 | 2.4124 |
| (0.167, 0, −0.25) | −0.1898 | −0.1808 | −0.1285 | 2.0527 | 2.3290 | 2.4015 |
| (0.167, −0.167, −0.25) | −0.2205 | −0.1686 | −0.1294 | 2.0522 | 2.3224 | 2.3879 |
| (0.167, 0.167, 0) | −0.2135 | −0.1909 | −0.1306 | 2.0465 | 2.3382 | 2.3934 |
| (0, 0.333, 0.25) | −0.2359 | −0.1901 | −0.1716 | 2.0144 | 2.3312 | 2.3961 |
| (0, 0.333, 0.5) | −0.2345 | −0.2000 | −0.1692 | 2.0146 | 2.3323 | 2.3859 |
| (0.167, 0.167, 0.25) | −0.2079 | −0.1760 | −0.1322 | 2.0461 | 2.3332 | 2.3992 |
| (0.167, 0.167, −0.25) | −0.2144 | −0.1772 | −0.1327 | 2.0467 | 2.3319 | 2.3797 |
| (0.167, 0, 0.25) | −0.2148 | −0.1614 | −0.1331 | 2.0523 | 2.3337 | 2.4091 |
| (0, 0.333, 0) | −0.2373 | −0.2045 | −0.1737 | 2.0156 | 2.3263 | 2.3786 |
| (0, 0.333, −0.25) | −0.2463 | −0.2116 | −0.1723 | 2.0158 | 2.3272 | 2.3713 |
| (0.167, −0.167, 0.5) | −0.2273 | −0.1655 | −0.1344 | 2.0522 | 2.3277 | 2.3967 |
| (0.167, 0.167, 0.5) | −0.2068 | −0.1629 | −0.1354 | 2.0463 | 2.3277 | 2.3827 |
| (0.167, 0, 0) | −0.2018 | −0.1734 | −0.1362 | 2.0526 | 2.3300 | 2.4013 |
| (0.5, 0.5, 0.5) | −0.2362 | −0.1780 | −0.1390 | 2.1201 | 2.3613 | 2.3812 |
| (0.167, 0.333, −0.25) | −0.2309 | −0.1885 | −0.1396 | 2.0382 | 2.3412 | 2.3745 |
| (0.167, 0.333, 0) | −0.2338 | −0.1822 | −0.1397 | 2.0388 | 2.3429 | 2.3914 |
| (0.167, 0.333, 0.5) | −0.2292 | −0.1728 | −0.1419 | 2.0370 | 2.3385 | 2.3820 |
| (0, 0, 0.5) | −0.2012 | −0.1883 | −0.1422 | 2.0298 | 2.3481 | 2.3973 |
| (0, 0.167, 0) | −0.2155 | −0.1908 | −0.1827 | 2.0247 | 2.3387 | 2.3674 |
| (0, 0.167, 0.25) | −0.2126 | −0.1733 | −0.1591 | 2.0248 | 2.3430 | 2.3876 |
| (0.167, 0.333, 0.25) | −0.2328 | −0.1660 | −0.1430 | 2.0376 | 2.3398 | 2.4031 |
| (0, 0.167, −0.25) | −0.2242 | −0.1983 | −0.1765 | 2.0258 | 2.3286 | 2.3701 |
| (0, 0.167, 0.5) | −0.2159 | −0.1788 | −0.1561 | 2.0259 | 2.3340 | 2.3838 |
| (0.5, 0.5, 0.25) | −0.2432 | −0.1754 | −0.1447 | 2.1193 | 2.3659 | 2.3833 |
| (0, 0, 0) | −0.2176 | −0.2060 | −0.1696 | 2.0286 | 2.3424 | 2.4021 |
| (0.167, −0.167, 0) | −0.2157 | −0.1750 | −0.1466 | 2.0515 | 2.3216 | 2.3876 |
| (0, 0, 0.25) | −0.2028 | −0.1902 | −0.1569 | 2.0292 | 2.3452 | 2.3993 |
| (0.5, 0.333, 0.25) | −0.2467 | −0.1878 | −0.1495 | 2.1258 | 2.3640 | 2.4109 |
| (0.167, −0.167, 0.25) | −0.2219 | −0.1810 | −0.1497 | 2.0515 | 2.3257 | 2.3984 |
| (0.5, 0.333, 0.5) | −0.2373 | −0.1819 | −0.1497 | 2.1253 | 2.3538 | 2.4145 |
| (0.333, 0.333, 0.25) | −0.2436 | −0.1949 | −0.1506 | 2.0939 | 2.3617 | 2.4000 |
| (0.333, 0.333, 0.5) | −0.2442 | −0.1979 | −0.1507 | 2.0923 | 2.3685 | 2.3907 |
| (0.167, 0.5, 0.5) | −0.2344 | −0.1979 | −0.1602 | 2.0332 | 2.3370 | 2.4185 |
| (0.333, 0.333, 0) | −0.2452 | −0.1931 | −0.1511 | 2.0947 | 2.3612 | 2.4112 |
| (0.167, 0.5, −0.25) | −0.2392 | −0.2027 | −0.1642 | 2.0337 | 2.3235 | 2.4251 |
| (0.333, 0.333, −0.25) | −0.2493 | −0.1951 | −0.1514 | 2.0931 | 2.3652 | 2.4034 |
| (0.5, 0.5, 0) | −0.2504 | −0.1713 | −0.1519 | 2.1186 | 2.3707 | 2.3860 |
| (0.167, 0.5, 0.25) | −0.2351 | −0.1932 | −0.1601 | 2.0348 | 2.3408 | 2.4247 |
| (0.167, 0.5, 0) | −0.2403 | −0.1970 | −0.1643 | 2.0353 | 2.3267 | 2.4302 |
| (0.5, 0.333, 0) | −0.2405 | −0.1833 | −0.1543 | 2.1256 | 2.3653 | 2.3992 |
| (0.167, −0.333, 0.5) | −0.2241 | −0.1849 | −0.1544 | 2.0423 | 2.3255 | 2.4003 |
| (0.333, 0.5, 0.25) | −0.2332 | −0.2087 | −0.1544 | 2.0894 | 2.3498 | 2.4064 |
| (0.5, 0.333, −0.25) | −0.2314 | −0.1764 | −0.1553 | 2.1251 | 2.3541 | 2.4022 |
| (0.333, 0.5, 0.5) | −0.2335 | −0.2030 | −0.1557 | 2.0883 | 2.3381 | 2.4123 |
| (0.167, −0.333, −0.25) | −0.2184 | −0.1875 | −0.1560 | 2.0417 | 2.3152 | 2.4048 |
| (0.333, −0.167, 0) | −0.2348 | −0.1873 | −0.1573 | 2.1087 | 2.3236 | 2.4145 |
| (0.333, 0.5, 0) | −0.2344 | −0.2153 | −0.1585 | 2.0896 | 2.3421 | 2.4323 |
| (0.167, −0.333, 0) | −0.2136 | −0.1974 | −0.1657 | 2.0422 | 2.3204 | 2.3986 |
| (0.167, −0.333, 0.25) | −0.2228 | −0.1884 | −0.1654 | 2.0428 | 2.3311 | 2.3953 |
| (0.333, 0.5, −0.25) | −0.2333 | −0.2077 | −0.1606 | 2.0886 | 2.3326 | 2.4317 |
| (0.333, −0.333, 0.5) | −0.2380 | −0.1795 | −0.1616 | 2.0969 | 2.3127 | 2.4142 |
| (0.333, −0.167, 0.25) | −0.2288 | −0.1976 | −0.1617 | 2.1075 | 2.3228 | 2.4107 |
| (0.333, 0.167, −0.25) | −0.2338 | −0.1948 | −0.1622 | 2.1022 | 2.3473 | 2.4076 |
| (0.333, −0.333, 0.25) | −0.2386 | −0.1801 | −0.1625 | 2.0962 | 2.3284 | 2.4093 |
| (0.333, −0.167, −0.25) | −0.2386 | −0.1857 | −0.1625 | 2.1087 | 2.3152 | 2.4054 |
| (0.333, −0.333, −0.25) | −0.2318 | −0.1908 | −0.1626 | 2.0967 | 2.3170 | 2.4218 |
| (0.333, 0.167, 0) | −0.2289 | −0.2017 | −0.1627 | 2.1035 | 2.3517 | 2.4037 |
| (0.333, −0.333, 0) | −0.2401 | −0.1844 | −0.1665 | 2.0960 | 2.3332 | 2.4167 |
| (0.333, 0.167, 0.5) | −0.2289 | −0.1861 | −0.1684 | 2.1018 | 2.3412 | 2.4030 |
| (0.333, 0, 0) | −0.2184 | −0.1900 | −0.1687 | 2.1117 | 2.3267 | 2.4012 |
| (0.333, 0.167, 0.25) | −0.2279 | −0.1921 | −0.1690 | 2.1030 | 2.3445 | 2.4004 |
| (0.5, 0.167, 0) | −0.2226 | −0.2133 | −0.1691 | 2.1376 | 2.3547 | 2.3973 |
| (0.333, 0, −0.25) | −0.2175 | −0.1834 | −0.1693 | 2.1100 | 2.3226 | 2.3894 |
| (0.333, −0.167, 0.5) | −0.2344 | −0.1880 | −0.1705 | 2.1075 | 2.3145 | 2.4016 |
| (0.5, 0, 0) | −0.2394 | −0.2209 | −0.1744 | 2.1441 | 2.3489 | 2.3649 |
| (0.5, 0.167, −0.25) | −0.2258 | −0.2116 | −0.1754 | 2.1361 | 2.3523 | 2.3870 |
| (0.333, 0, 0.5) | −0.2248 | −0.1884 | −0.1767 | 2.1087 | 2.3265 | 2.3844 |
| (0.333, 0, 0.25) | −0.2265 | −0.1933 | −0.1775 | 2.1104 | 2.3308 | 2.3944 |
| (0.5, 0, 0.25) | −0.2465 | −0.2165 | −0.1804 | 2.1418 | 2.3390 | 2.3720 |
| (0.5, 0.167, 0.25) | −0.2200 | −0.2095 | −0.1806 | 2.1364 | 2.3533 | 2.3942 |
| (0.5, 0, 0.5) | −0.2431 | −0.2195 | −0.1839 | 2.1396 | 2.3342 | 2.3724 |
| (0.5, 0.167, 0.5) | −0.2253 | −0.2035 | −0.1900 | 2.1349 | 2.3513 | 2.3848 |

BoltzTraP2 returned −0.1248 eV for the valence band's top and 2.0072 eV for the conduction band's bottom. Their difference is a gap of 2.132 eV, against 2.140 eV in the run that relaxed the cell, which had rVV10 and other settings. A semilocal gap is too narrow, and a hybrid functional widens it by mixing in exact exchange. In separate runs in our DFT code, the dielectric-dependent hybrid of r²SCAN made this state's gap 1.347 eV wider than r²SCAN did, so for transport the two sides were moved that much further apart. That matters only for carriers that heat excites across it, and leaves the masses as they are.

A series can swing between its points, so 40 further k-points beside the edges were calculated and kept out of the fit:

| k | V1 calculated | V1 fitted | C1 calculated | C1 fitted |
| --- | --- | --- | --- | --- |
| (0.005, 0.322, 0.239) | −0.1702 | −0.1706 | 2.0151 | 2.0151 |
| (−0.026, 0.325, 0.278) | −0.1724 | −0.1708 | 2.0161 | 2.0161 |
| (−0.016, 0.365, 0.179) | −0.1760 | −0.1745 | 2.0133 | 2.0133 |
| (−0.068, 0.392, 0.307) | −0.1691 | −0.1713 | 2.0160 | 2.0162 |
| (0.005, 0.322, 0.489) | −0.1682 | −0.1684 | 2.0153 | 2.0153 |
| (−0.026, 0.325, −0.472) | −0.1707 | −0.1700 | 2.0167 | 2.0165 |
| (−0.016, 0.365, 0.429) | −0.1715 | −0.1712 | 2.0127 | 2.0128 |
| (−0.068, 0.392, −0.443) | −0.1668 | −0.1705 | 2.0165 | 2.0165 |
| (0.005, 0.488, −0.011) | −0.1775 | −0.1776 | 2.0097 | 2.0097 |
| (−0.026, 0.491, 0.028) | −0.1766 | −0.1772 | 2.0103 | 2.0104 |
| (−0.016, −0.468, −0.071) | −0.1759 | −0.1767 | 2.0100 | 2.0100 |
| (−0.068, −0.441, 0.057) | −0.1642 | −0.1697 | 2.0146 | 2.0145 |
| (0.005, 0.488, 0.239) | −0.1749 | −0.1751 | 2.0085 | 2.0085 |
| (−0.026, 0.491, 0.278) | −0.1734 | −0.1743 | 2.0088 | 2.0089 |
| (−0.016, −0.468, 0.179) | −0.1744 | −0.1749 | 2.0096 | 2.0095 |
| (−0.068, −0.441, 0.307) | −0.1615 | −0.1668 | 2.0131 | 2.0133 |
| (0.005, 0.488, 0.489) | −0.1724 | −0.1724 | 2.0073 | 2.0073 |
| (−0.026, 0.491, −0.472) | −0.1710 | −0.1721 | 2.0080 | 2.0080 |
| (−0.016, −0.468, 0.429) | −0.1713 | −0.1718 | 2.0079 | 2.0079 |
| (−0.068, −0.441, −0.443) | −0.1604 | −0.1658 | 2.0123 | 2.0126 |
| (0.171, −0.012, 0.489) | −0.1278 | −0.1272 | 2.0540 | 2.0540 |
| (0.14, −0.009, −0.472) | −0.1249 | −0.1265 | 2.0460 | 2.0459 |
| (0.15, 0.032, 0.429) | −0.1263 | −0.1283 | 2.0474 | 2.0473 |
| (0.099, 0.059, −0.443) | −0.1295 | −0.1356 | 2.0364 | 2.0363 |
| (0.171, −0.012, −0.261) | −0.1283 | −0.1278 | 2.0543 | 2.0543 |
| (0.14, −0.009, −0.222) | −0.1289 | −0.1317 | 2.0461 | 2.0460 |
| (0.15, 0.032, −0.321) | −0.1273 | −0.1293 | 2.0476 | 2.0476 |
| (0.099, 0.059, −0.193) | −0.1372 | −0.1462 | 2.0360 | 2.0361 |
| (0.171, 0.155, −0.011) | −0.1305 | −0.1303 | 2.0484 | 2.0484 |
| (0.14, 0.158, 0.028) | −0.1318 | −0.1352 | 2.0400 | 2.0402 |
| (0.15, 0.199, −0.071) | −0.1317 | −0.1340 | 2.0409 | 2.0409 |
| (0.099, 0.226, 0.057) | −0.1393 | −0.1483 | 2.0283 | 2.0287 |
| (0.171, 0.155, 0.239) | −0.1319 | −0.1318 | 2.0480 | 2.0480 |
| (0.14, 0.158, 0.278) | −0.1316 | −0.1337 | 2.0398 | 2.0400 |
| (0.15, 0.199, 0.179) | −0.1324 | −0.1336 | 2.0402 | 2.0404 |
| (0.099, 0.226, 0.307) | −0.1403 | −0.1450 | 2.0278 | 2.0283 |
| (0.171, −0.178, −0.261) | −0.1303 | −0.1301 | 2.0531 | 2.0532 |
| (0.14, −0.175, −0.222) | −0.1310 | −0.1354 | 2.0446 | 2.0446 |
| (0.15, −0.135, −0.321) | −0.1270 | −0.1271 | 2.0487 | 2.0487 |
| (0.099, −0.108, −0.193) | −0.1352 | −0.1442 | 2.0372 | 2.0370 |

Over all the bands, weighted by how near each level is to its edge, the root mean square miss is 3.7 meV. The series overshoots the calculated edges by 2 meV at most.

### Valleys and band edges

A valley is a minimum of a band's distance from the gap. Minima with a barrier of under 15 meV between them count as one valley, which is placed at a point of symmetry if it holds one, and its depth is that of its lowest point. These lie within 0.3 eV of their edge. Copies are those that symmetry makes, less any that are joined in that way, and more copies or bands hold more carriers at the same energy.

| Carriers | k | Depth (eV) | Copies | Bands |
| --- | --- | --- | --- | --- |
| holes | (0.167, −0.083, −0.375) | 0.000 | 2 | 1 |
| holes | (0.183, −0.017, 0.292) | 0.036 | 1 | 1 |
| holes | (0, 0, 0.5) | 0.064 | 1 | 1 |
| holes | (0, 0, 0) | 0.100 | 1 | 2 |
| holes | (0, 0, 0) | 0.133 | 1 | 1 |
| holes | (0, 0, 0) | 0.170 | 1 | 1 |
| holes | (0, 0, 0) | 0.198 | 1 | 1 |
| holes | (0, 0, 0.5) | 0.278 | 1 | 1 |
| holes | (0, 0.5, 0) | 0.282 | 1 | 1 |
| electrons | (0, 0.5, 0.5) | 0.000 | 1 | 1 |
| electrons | (0, 0.5, 0) | 0.300 | 1 | 1 |

The highest valence band is 0.06 eV wide among the calculated points, and the lowest conduction band 0.14 eV.

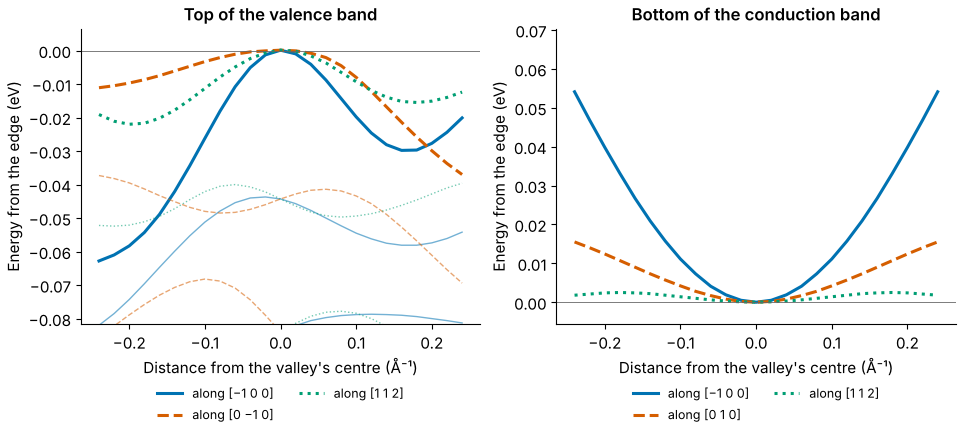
The interpolated bands of LuTa3SeBr22 (S1) near each edge, in r²SCAN, along the three principal axes of that side's conductivity. Thick lines are the band at the edge, and thin ones any of the next three that come into view. The two panels have their own scales.

The band at the holes' edge, in eV from that edge, through k = (0.167, −0.083, −0.375):

| Distance (Å⁻¹) | Along [−1 0 0] | Along [0 −1 0] | Along [1 1 2] |
| --- | --- | --- | --- |
| −0.24 | −0.0628 | −0.0111 | −0.0191 |
| −0.22 | −0.0610 | −0.0105 | −0.0211 |
| −0.20 | −0.0583 | −0.0097 | −0.0220 |
| −0.18 | −0.0543 | −0.0087 | −0.0217 |
| −0.16 | −0.0489 | −0.0075 | −0.0202 |
| −0.14 | −0.0421 | −0.0061 | −0.0178 |
| −0.12 | −0.0344 | −0.0047 | −0.0147 |
| −0.10 | −0.0262 | −0.0033 | −0.0113 |
| −0.08 | −0.0181 | −0.0021 | −0.0079 |
| −0.06 | −0.0108 | −0.0011 | −0.0049 |
| −0.04 | −0.0051 | −0.0004 | −0.0024 |
| −0.02 | −0.0013 | −0.0001 | −0.0007 |
| 0.00 | 0.0001 | 0.0001 | 0.0001 |
| 0.02 | −0.0010 | −0.0001 | −0.0002 |
| 0.04 | −0.0041 | −0.0008 | −0.0016 |
| 0.06 | −0.0088 | −0.0021 | −0.0037 |
| 0.08 | −0.0143 | −0.0045 | −0.0065 |
| 0.10 | −0.0198 | −0.0080 | −0.0093 |
| 0.12 | −0.0246 | −0.0122 | −0.0119 |
| 0.14 | −0.0281 | −0.0168 | −0.0139 |
| 0.16 | −0.0298 | −0.0214 | −0.0152 |
| 0.18 | −0.0297 | −0.0258 | −0.0155 |
| 0.20 | −0.0277 | −0.0299 | −0.0151 |
| 0.22 | −0.0244 | −0.0337 | −0.0140 |
| 0.24 | −0.0201 | −0.0370 | −0.0124 |

Its rise is its mean move away from the gap at ±0.04 Å⁻¹, and a parabola has m/mₑ = 3.81 eV Å² × k² over that rise. These masses are the fitted series' at this one point, and the next section's average over all the warm carriers. A rise that is smaller than the fit's miss of 3.7 meV gives only a rough one.

| Along | Rise (meV) | Mass (mₑ) |
| --- | --- | --- |
| [−1 0 0] | 4.70 | 1.3 |
| [0 −1 0] | 0.70 | 8.7 |
| [1 1 2] | 2.10 | 2.9 |

The band at the electrons' edge, in eV from that edge, through k = (0, 0.5, 0.5):

| Distance (Å⁻¹) | Along [−1 0 0] | Along [0 1 0] | Along [1 1 2] |
| --- | --- | --- | --- |
| −0.24 | 0.0541 | 0.0155 | 0.0018 |
| −0.22 | 0.0468 | 0.0140 | 0.0021 |
| −0.20 | 0.0398 | 0.0124 | 0.0024 |
| −0.18 | 0.0331 | 0.0107 | 0.0025 |
| −0.16 | 0.0267 | 0.0090 | 0.0024 |
| −0.14 | 0.0209 | 0.0073 | 0.0022 |
| −0.12 | 0.0157 | 0.0057 | 0.0018 |
| −0.10 | 0.0111 | 0.0042 | 0.0014 |
| −0.08 | 0.0073 | 0.0028 | 0.0010 |
| −0.06 | 0.0041 | 0.0017 | 0.0006 |
| −0.04 | 0.0019 | 0.0008 | 0.0003 |
| −0.02 | 0.0005 | 0.0002 | 0.0001 |
| 0.00 | 0.0000 | 0.0000 | 0.0000 |
| 0.02 | 0.0005 | 0.0002 | 0.0001 |
| 0.04 | 0.0019 | 0.0008 | 0.0003 |
| 0.06 | 0.0041 | 0.0017 | 0.0006 |
| 0.08 | 0.0073 | 0.0028 | 0.0010 |
| 0.10 | 0.0111 | 0.0042 | 0.0014 |
| 0.12 | 0.0157 | 0.0057 | 0.0018 |
| 0.14 | 0.0209 | 0.0073 | 0.0022 |
| 0.16 | 0.0267 | 0.0090 | 0.0024 |
| 0.18 | 0.0331 | 0.0107 | 0.0025 |
| 0.20 | 0.0398 | 0.0124 | 0.0024 |
| 0.22 | 0.0468 | 0.0140 | 0.0021 |
| 0.24 | 0.0541 | 0.0155 | 0.0018 |

Its rises and masses are found in the same way. A rise that is smaller than the fit's miss gives only a rough mass.

| Along | Rise (meV) | Mass (mₑ) |
| --- | --- | --- |
| [−1 0 0] | 1.90 | 3.2 |
| [0 1 0] | 0.80 | 7.6 |
| [1 1 2] | 0.30 | 20 |

### Effective masses

The mass that counts for conduction averages over every valley and band that the carriers occupy. With one time τ between collisions, σ = ne²τ/m, so the calculated σ/τ and n give the tensor 1/m without any knowledge of τ.

For holes at 300 K, BoltzTraP2 returned these densities and conductivities, with σ/τ in 10¹⁶ S/(m s):

| Fermi level into the band (eV) | Holes per cm³ | xx | xy | xz | yy | yz | zz |
| --- | --- | --- | --- | --- | --- | --- | --- |
| −0.290 | 1.39×10¹⁶ | 0.0046 | −0.0001 | −0.0003 | 0.0017 | 0.0000 | 0.0013 |
| −0.270 | 3.01×10¹⁶ | 0.0100 | −0.0003 | −0.0006 | 0.0036 | 0.0000 | 0.0027 |
| −0.250 | 6.53×10¹⁶ | 0.0217 | −0.0006 | −0.0014 | 0.0079 | −0.0001 | 0.0060 |
| −0.230 | 1.42×10¹⁷ | 0.0471 | −0.0013 | −0.0030 | 0.0171 | −0.0002 | 0.0129 |
| −0.210 | 3.07×10¹⁷ | 0.1021 | −0.0028 | −0.0064 | 0.0370 | −0.0005 | 0.0280 |
| −0.190 | 6.65×10¹⁷ | 0.2213 | −0.0061 | −0.0139 | 0.0801 | −0.0011 | 0.0606 |
| −0.170 | 1.44×10¹⁸ | 0.4794 | −0.0132 | −0.0300 | 0.1736 | −0.0024 | 0.1313 |
| −0.150 | 3.12×10¹⁸ | 1.0379 | −0.0286 | −0.0650 | 0.3761 | −0.0052 | 0.2844 |
| −0.130 | 6.76×10¹⁸ | 2.2441 | −0.0619 | −0.1406 | 0.8137 | −0.0111 | 0.6153 |
| −0.110 | 1.46×10¹⁹ | 4.8382 | −0.1332 | −0.3031 | 1.7571 | −0.0240 | 1.3278 |
| −0.090 | 3.15×10¹⁹ | 10.3660 | −0.2842 | −0.6495 | 3.7774 | −0.0511 | 2.8509 |
| −0.070 | 6.76×10¹⁹ | 21.9191 | −0.5957 | −1.3734 | 8.0450 | −0.1070 | 6.0557 |

Between those rows, the 1.0×10¹⁷ holes per cm³ of a net doping of 10¹⁷ have this σ/τ, in the same unit:

```
    0.033262    -0.000919    -0.002084
   -0.000919     0.012045    -0.000166
   -0.002084    -0.000166     0.009112
```

Dividing by ne²/mₑ = 0.2818, also in that unit, gives 1/m in 1/mₑ:

```
    0.11804    -0.00326    -0.00740
   -0.00326     0.04274    -0.00059
   -0.00740    -0.00059     0.03233
```

Its principal masses are 8.4 along [1 0 0], 23 along [0 1 0] and over 30 along [1 1 2]. The conductivity mass of grains side by side is their harmonic mean, 15.5 mₑ. The Fermi level lies 0.239 eV from the edge, inside the gap, where one parabolic band of free electrons would hold 2.42×10¹⁵ per cm³. The density-of-states mass is therefore (1.00×10¹⁷/2.42×10¹⁵)^(2/3) = 11.9 mₑ.

With four different tenths of the k-points left out of the fit, though never the two at the edges, the conductivity mass is 15.53, 15.88, 16.00 and 15.90. Its largest change, 0.46 mₑ, is taken as the error from the sampling.

For electrons at 300 K, BoltzTraP2 returned these densities and conductivities, with σ/τ in 10¹⁶ S/(m s):

| Fermi level into the band (eV) | Electrons per cm³ | xx | xy | xz | yy | yz | zz |
| --- | --- | --- | --- | --- | --- | --- | --- |
| −0.270 | 1.38×10¹⁶ | 0.0082 | 0.0001 | 0.0000 | 0.0006 | 0.0000 | 0.0000 |
| −0.250 | 3.00×10¹⁶ | 0.0178 | 0.0002 | 0.0000 | 0.0012 | 0.0000 | 0.0000 |
| −0.230 | 6.50×10¹⁶ | 0.0386 | 0.0005 | 0.0000 | 0.0026 | 0.0000 | 0.0001 |
| −0.210 | 1.41×10¹⁷ | 0.0837 | 0.0010 | −0.0001 | 0.0056 | −0.0001 | 0.0002 |
| −0.190 | 3.05×10¹⁷ | 0.1815 | 0.0021 | −0.0001 | 0.0121 | −0.0002 | 0.0004 |
| −0.170 | 6.62×10¹⁷ | 0.3932 | 0.0046 | −0.0003 | 0.0263 | −0.0004 | 0.0009 |
| −0.150 | 1.43×10¹⁸ | 0.8516 | 0.0100 | −0.0007 | 0.0569 | −0.0009 | 0.0019 |
| −0.130 | 3.10×10¹⁸ | 1.8423 | 0.0215 | −0.0014 | 0.1230 | −0.0020 | 0.0041 |
| −0.110 | 6.70×10¹⁸ | 3.9766 | 0.0463 | −0.0031 | 0.2646 | −0.0044 | 0.0087 |
| −0.090 | 1.44×10¹⁹ | 8.5415 | 0.0984 | −0.0065 | 0.5648 | −0.0093 | 0.0186 |
| −0.070 | 3.07×10¹⁹ | 18.1583 | 0.2046 | −0.0136 | 1.1847 | −0.0194 | 0.0387 |
| −0.050 | 6.44×10¹⁹ | 37.7938 | 0.4062 | −0.0272 | 2.3985 | −0.0388 | 0.0776 |

Between those rows, the 1.0×10¹⁷ electrons per cm³ of a net doping of 10¹⁷ have this σ/τ, in the same unit:

```
    0.059440     0.000698    -0.000046
    0.000698     0.003977    -0.000066
   -0.000046    -0.000066     0.000131
```

Dividing by ne²/mₑ = 0.2818, also in that unit, gives 1/m in 1/mₑ:

```
    0.21093     0.00248    -0.00016
    0.00248     0.01411    -0.00023
   -0.00016    -0.00023     0.00047
```

Its principal masses are 4.7 along [1 0 0], over 30 along [0 1 0] and over 30 along [1 1 2]. The conductivity mass of grains side by side is their harmonic mean, 13.3 mₑ. The Fermi level lies 0.219 eV from the edge, inside the gap, where one parabolic band of free electrons would hold 5.28×10¹⁵ per cm³. The density-of-states mass is therefore (1.00×10¹⁷/5.28×10¹⁵)^(2/3) = 7.10 mₑ.

With four different tenths of the k-points left out of the fit, though never the two at the edges, the conductivity mass is 13.30, 13.29, 13.31 and 13.30. Its largest change, 0.018 mₑ, is taken as the error from the sampling. BoltzTraP2's four fits and sums, for both carriers, took 37 s on 4 CPUs (Intel Xeon @ 2.80GHz).

Hotter carriers reach further from the edge, where a band is no longer a parabola and other valleys begin:

| Carriers | T (K) | Lightest | Middle | Heaviest | Conductivity mass | Density-of-states mass |
| --- | --- | --- | --- | --- | --- | --- |
| holes | 300 | 8.42 | 23.4 | over 30 | 15.5 | 11.9 |
| holes | 600 | 18.1 | over 30 | over 30 | over 30 | 11.1 |
| holes | 900 | 25.2 | over 30 | over 30 | over 30 | 10.2 |
| electrons | 300 | 4.74 | over 30 | over 30 | 13.3 | 7.10 |
| electrons | 600 | 7.03 | over 30 | over 30 | 20.0 | 5.35 |
| electrons | 900 | 10.0 | over 30 | over 30 | 28.1 | 4.42 |

### The undoped crystal

A band holds carriers as N = 2(m kT/2πħ²)^(3/2) levels at its edge would, with m the density-of-states mass above. Heat then excites nᵢ = √(N_c N_v) exp(−E_g/2kT) of each kind. The gap is 2.132 + 1.347 = 3.479 eV, with the correction from the dielectric-dependent hybrid of r²SCAN, and is kept at its value for atoms at rest. Hybrids differ in how much exact exchange they mix in, and so in the gap. In the calculation of this polymorph's optics, HSE06 widens it by 2.800 − 2.133 = 0.667 eV. That would multiply nᵢ at 300 K by exp((1.347 − 0.667) eV/2kT), which is about 5.1×10⁵, and shows how uncertain nᵢ is.

| T (K) | N_c (per cm³) | N_v (per cm³) | E_g/2kT | nᵢ (per cm³) | Fermi level above the valence top (eV) |
| --- | --- | --- | --- | --- | --- |
| 300 | 4.75×10²⁰ | 1.04×10²¹ | 67.29 | 4.20×10⁻⁹ | 1.750 |
| 600 | 8.78×10²⁰ | 2.63×10²¹ | 33.64 | 3.72×10⁶ | 1.768 |
| 900 | 1.21×10²¹ | 4.23×10²¹ | 22.43 | 4.11×10¹¹ | 1.788 |

### Limits

A mass's error bar is its largest change when a tenth of the k-points is left out of the fit. That covers the sampling alone, and not the functional or the model. Spin–orbit coupling is left out of S1, though heavy elements make up much of a band edge in the run that relaxed the cell, so that side's mass is uncertain. No Boltzmann mobility is given for holes. The holes' conductivity mass is over 3 electron masses, so they would go only about an atomic spacing between collisions, and band transport doesn't describe them. No Boltzmann mobility is given for electrons. The electrons' conductivity mass is over 3 electron masses, so they would go only about an atomic spacing between collisions, and band transport doesn't describe them. Whether the crystal can be doped is a question for its defects.

## Thermoelectric transport in LuTa3SeBr22 (S1)

The bands are VASP's, in r²SCAN, with a Hubbard U where the polymorph has one.

The values are those of state S1, which stands for the polymorph. The bands, and any rates of scattering, are those of the calculation of the carriers.

### From the bands alone

The Seebeck coefficient S is the mean entropy that a carrier takes with it, over its charge. It depends on how the time between collisions changes with energy, and not on its size, so with few carriers, all of one kind, the bands nearly settle it. Rigid bands are filled to each doping. Two simple models show how much it hangs on the scattering: one time for all carriers, and a rate in proportion to the density of states, as sound waves give. σ/τ is the conductivity for each second of that one time. A mean S is tr(σS)/tr σ, in which each direction counts by its conductivity, so off-diagonal terms can put it outside the three entries shown. The second model's rate can turn the sign of S, which is that model's doing and no prediction. Where heat excites about as many carriers as the doping gives, electrons and holes cancel in S, which then hangs on the gap and on the ratio of their times.

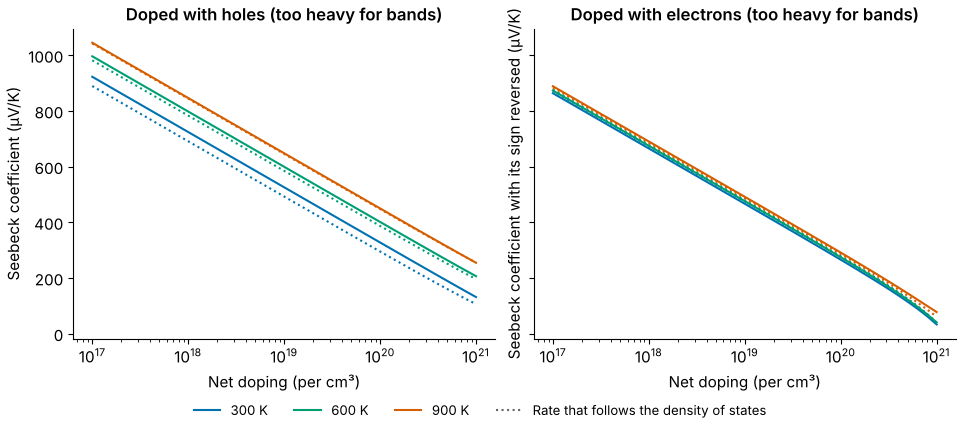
The Seebeck coefficient of LuTa3SeBr22 (S1) from its bands alone, for grains side by side. Solid lines give every carrier the same time between collisions, and dotted ones a rate of scattering in proportion to the density of states. Where the carriers are too heavy for bands, the values are only formal.

With holes, which are too heavy for band transport, so that these are formal values, BoltzTraP2's sums give the following, with S in μV/K:

| T (K) | Net doping per cm³ | Fermi level into the band (eV) | S xx | S yy | S zz | Mean S | Mean S in the second model | σ/τ (S/(m s)) |
| --- | --- | --- | --- | --- | --- | --- | --- | --- |
| 300 | 10¹⁷ | −0.239 | +909 | +952 | +935 | +922 | +889 | 1.81×10¹⁴ |
| 300 | 3×10¹⁷ | −0.211 | +814 | +857 | +840 | +828 | +795 | 5.44×10¹⁴ |
| 300 | 10¹⁸ | −0.179 | +710 | +754 | +736 | +724 | +691 | 1.81×10¹⁵ |
| 300 | 3×10¹⁸ | −0.151 | +616 | +659 | +642 | +629 | +596 | 5.44×10¹⁵ |
| 300 | 10¹⁹ | −0.120 | +512 | +555 | +538 | +526 | +492 | 1.81×10¹⁶ |
| 300 | 3×10¹⁹ | −0.091 | +417 | +461 | +443 | +431 | +398 | 5.39×10¹⁶ |
| 300 | 10²⁰ | −0.060 | +313 | +357 | +340 | +327 | +295 | 1.76×10¹⁷ |
| 300 | 3×10²⁰ | −0.030 | +219 | +263 | +245 | +233 | +202 | 4.97×10¹⁷ |
| 300 | 10²¹ | +0.008 | +115 | +161 | +142 | +131 | +106 | 1.36×10¹⁸ |
| 600 | 10¹⁷ | −0.526 | +987 | +1012 | +1001 | +996 | +981 | 9.38×10¹³ |
| 600 | 3×10¹⁷ | −0.469 | +892 | +918 | +906 | +901 | +887 | 2.81×10¹⁴ |
| 600 | 10¹⁸ | −0.407 | +788 | +814 | +803 | +798 | +783 | 9.37×10¹⁴ |
| 600 | 3×10¹⁸ | −0.350 | +694 | +719 | +708 | +703 | +688 | 2.81×10¹⁵ |
| 600 | 10¹⁹ | −0.288 | +590 | +616 | +604 | +599 | +585 | 9.36×10¹⁵ |
| 600 | 3×10¹⁹ | −0.231 | +495 | +521 | +510 | +505 | +490 | 2.80×10¹⁶ |
| 600 | 10²⁰ | −0.168 | +392 | +417 | +406 | +401 | +387 | 9.25×10¹⁶ |
| 600 | 3×10²⁰ | −0.110 | +298 | +323 | +312 | +307 | +294 | 2.70×10¹⁷ |
| 600 | 10²¹ | −0.042 | +198 | +220 | +210 | +206 | +196 | 8.20×10¹⁷ |
| 900 | 10¹⁷ | −0.826 | +1042 | +1051 | +1044 | +1045 | +1042 | 6.91×10¹³ |
| 900 | 3×10¹⁷ | −0.741 | +947 | +956 | +949 | +950 | +947 | 2.07×10¹⁴ |
| 900 | 10¹⁸ | −0.648 | +843 | +853 | +845 | +846 | +844 | 6.91×10¹⁴ |
| 900 | 3×10¹⁸ | −0.562 | +749 | +758 | +750 | +752 | +749 | 2.07×10¹⁵ |
| 900 | 10¹⁹ | −0.469 | +645 | +654 | +647 | +648 | +645 | 6.91×10¹⁵ |
| 900 | 3×10¹⁹ | −0.384 | +550 | +559 | +552 | +553 | +551 | 2.07×10¹⁶ |
| 900 | 10²⁰ | −0.290 | +447 | +456 | +448 | +450 | +447 | 6.86×10¹⁶ |
| 900 | 3×10²⁰ | −0.203 | +353 | +361 | +354 | +356 | +354 | 2.03×10¹⁷ |
| 900 | 10²¹ | −0.104 | +253 | +258 | +252 | +255 | +255 | 6.42×10¹⁷ |

With four different tenths of the k-points left out of the fit, the mean S at 300 K and 10¹⁹ holes per cm³ is +525.1, +525.3, +526.3 and +523.5.

With electrons, which are too heavy for band transport, so that these are formal values, BoltzTraP2's sums give the following, with S in μV/K:

| T (K) | Net doping per cm³ | Fermi level into the band (eV) | S xx | S yy | S zz | Mean S | Mean S in the second model | σ/τ (S/(m s)) |
| --- | --- | --- | --- | --- | --- | --- | --- | --- |
| 300 | 10¹⁷ | −0.219 | −867 | −813 | −805 | −863 | −872 | 2.12×10¹⁴ |
| 300 | 3×10¹⁷ | −0.190 | −772 | −719 | −710 | −769 | −777 | 6.35×10¹⁴ |
| 300 | 10¹⁸ | −0.159 | −669 | −615 | −606 | −665 | −673 | 2.12×10¹⁵ |
| 300 | 3×10¹⁸ | −0.131 | −574 | −520 | −511 | −570 | −579 | 6.35×10¹⁵ |
| 300 | 10¹⁹ | −0.100 | −470 | −416 | −408 | −466 | −475 | 2.11×10¹⁶ |
| 300 | 3×10¹⁹ | −0.071 | −375 | −321 | −313 | −371 | −380 | 6.31×10¹⁶ |
| 300 | 10²⁰ | −0.038 | −269 | −216 | −210 | −266 | −275 | 2.07×10¹⁷ |
| 300 | 3×10²⁰ | −0.003 | −168 | −118 | −118 | −165 | −175 | 5.88×10¹⁷ |
| 300 | 10²¹ | +0.053 | −33 | −19 | −56 | −33 | −38 | 1.47×10¹⁸ |
| 600 | 10¹⁷ | −0.469 | −873 | −867 | −1072 | −873 | −877 | 1.41×10¹⁴ |
| 600 | 3×10¹⁷ | −0.413 | −778 | −772 | −977 | −778 | −782 | 4.22×10¹⁴ |
| 600 | 10¹⁸ | −0.350 | −674 | −668 | −874 | −675 | −678 | 1.41×10¹⁵ |
| 600 | 3×10¹⁸ | −0.294 | −580 | −574 | −779 | −580 | −583 | 4.22×10¹⁵ |
| 600 | 10¹⁹ | −0.231 | −476 | −470 | −677 | −476 | −479 | 1.40×10¹⁶ |
| 600 | 3×10¹⁹ | −0.174 | −380 | −375 | −585 | −380 | −384 | 4.18×10¹⁶ |
| 600 | 10²⁰ | −0.109 | −274 | −272 | −491 | −275 | −278 | 1.36×10¹⁷ |
| 600 | 3×10²⁰ | −0.045 | −172 | −178 | −424 | −173 | −176 | 3.81×10¹⁷ |
| 600 | 10²¹ | +0.046 | −36 | −90 | −402 | −40 | −40 | 9.00×10¹⁷ |
| 900 | 10¹⁷ | −0.729 | −880 | −970 | −1208 | −888 | −884 | 1.00×10¹⁴ |
| 900 | 3×10¹⁷ | −0.644 | −786 | −875 | −1114 | −794 | −789 | 3.01×10¹⁴ |
| 900 | 10¹⁸ | −0.551 | −682 | −772 | −1010 | −690 | −685 | 1.00×10¹⁵ |
| 900 | 3×10¹⁸ | −0.465 | −587 | −677 | −915 | −595 | −591 | 3.00×10¹⁵ |
| 900 | 10¹⁹ | −0.372 | −483 | −574 | −811 | −491 | −487 | 9.99×10¹⁵ |
| 900 | 3×10¹⁹ | −0.286 | −388 | −480 | −717 | −396 | −392 | 2.98×10¹⁶ |
| 900 | 10²⁰ | −0.190 | −282 | −380 | −614 | −291 | −286 | 9.68×10¹⁶ |
| 900 | 3×10²⁰ | −0.097 | −182 | −297 | −519 | −192 | −185 | 2.70×10¹⁷ |
| 900 | 10²¹ | +0.027 | −56 | −245 | −405 | −78 | −61 | 6.60×10¹⁷ |

With four different tenths of the k-points left out of the fit, the mean S at 300 K and 10¹⁹ electrons per cm³ is −466.4, −466.2, −466.4 and −466.3.

### Limits

The error bar on a Seebeck coefficient from the bands alone is its largest change when a tenth of the k-points is left out of the fit. That covers the sampling alone, and not the functional or the model. Spin–orbit coupling is left out of S1, though heavy elements make up much of a band edge in the run that relaxed the cell, so that side's mass is uncertain. No power factor is given for holes. The holes' conductivity mass is over 3 electron masses, so they would go only about an atomic spacing between collisions, and band transport doesn't describe them. No power factor is given for electrons. The electrons' conductivity mass is over 3 electron masses, so they would go only about an atomic spacing between collisions, and band transport doesn't describe them. The holes are so heavy that they may hop, and the Seebeck coefficient of a band then doesn't apply. The electrons are so heavy that they may hop, and the Seebeck coefficient of a band then doesn't apply. The bands are taken as rigid, and as they are at 0 K. Whether the crystal can be doped so far, or survives these temperatures, isn't decided here.
